# Simulated properties of TlAgAs3AuO9, polymorph S47

The nominal charges in TlAgAs3AuO9 are Tl +1, Ag +1, As +5, Au +1 and O -2. A structure search gave the polymorphs and their orderings their names. “The learned potential” is the interatomic potential of that search. Our DFT code, like VASP, is a plane-wave DFT code. These logs supplement a report on the compound, whose other calculations supply the inputs that aren't derived here.

S47, an ordered state, as relaxed in r²SCAN+rVV10 with no U, in fractional coordinates:
C2/m; a 14.606, b 8.421, c 12.993, α 90.0, β 92.1, γ 90.0
Tl 4i 0.598 0.000 0.938
Tl 4i 0.898 0.000 0.934
Ag 4i 0.745 0.500 0.920
Ag 4i 0.881 0.000 0.513
As 8j 0.903 0.330 0.737
As 8j 0.737 0.829 0.728
As 8j 0.573 0.336 0.732
Au 4h 0.000 0.691 0.500
Au 4i 0.826 0.500 0.506
O 8j 0.804 0.304 0.816
O 4i 0.947 0.500 0.812
O 8j 0.840 0.189 0.654
O 8j 0.506 0.816 0.656
O 8j 0.972 0.190 0.813
O 4i 0.855 0.500 0.660
O 8j 0.637 0.809 0.809
O 4i 0.774 0.000 0.807
O 8j 0.672 0.685 0.652
O 4i 0.693 0.000 0.649
O 4i 0.613 0.500 0.812
O 4i 0.527 0.500 0.651
Tl has 3 O at 2.40–2.70 Å; Ag has 3 or 6 O at 2.32–2.74 Å; As has 6 O at 1.81–1.87 Å; Au has 2 O at 2.02–2.03 Å.
By those neighbours, no two Tl share an anion; the Ag polyhedra share edges with one another and form isolated groups; the As polyhedra share edges with one another and form sheets; no two Au share an anion. All the bonds between cations and anions together form sheets.

A calculation below may use another cell or other axes, or relax the structure again.

## Charges and bonding of TlAgAs3AuO9 in polymorph S47

It is one ordered structure, in space group C2/m.

Bader's analysis divides space at the surfaces across which the electron density has no gradient, so that each nucleus has a basin. The basins were found in the density of all electrons, rebuilt from the projector-augmented waves, with the weights of Yu and Trinkle in critic2. The smooth valence density was then added up in them, since a grid can't resolve the cusps at the nuclei.

The cell has 60 atoms, and these vectors in Å, which fix the axes x, y and z and all fractional coordinates: a₁ = (7.3031, -4.2103, 0.0210); a₂ = (7.3031, 4.2103, 0.0210); a₃ = (-0.5087, 0.0000, 12.9834). The density is that of r²SCAN+rVV10 in VASP at 600 eV, on a 3×3×2 mesh of k-points, and is tabulated on a grid of 128×128×192 points.

```
       N       E                     dE             d eps       ncg     rms          rms(c)
DAV:   1    -0.926597035494E+03   -0.92660E+03   -0.14019E+01  8528   0.190E+01    0.707E+00
DAV:   2    -0.926613434776E+03   -0.16399E-01   -0.15795E+00  9584   0.836E+00    0.542E+00
DAV:   3    -0.926615478068E+03   -0.20433E-02   -0.35785E-01  9992   0.449E+00    0.136E+00
DAV:   4    -0.926603595401E+03    0.11883E-01   -0.92899E-02  8496   0.264E+00    0.282E-01
DAV:   5    -0.926607725006E+03   -0.41296E-02   -0.45503E-02  9824   0.109E+00    0.125E-01
DAV:   6    -0.926608367799E+03   -0.64279E-03   -0.88766E-03  7360   0.981E-01    0.643E-02
DAV:   7    -0.926608865017E+03   -0.49722E-03   -0.52039E-03  8208   0.357E-01    0.396E-02
DAV:   8    -0.926609144516E+03   -0.27950E-03   -0.28412E-03  8184   0.183E-01    0.216E-02
DAV:   9    -0.926609140137E+03    0.43785E-05   -0.12813E-04  4624   0.184E-01
   1 F= -.92660914E+03 E0= -.92660914E+03  d E =-.141055E-25
```

This is critic2's table, with the atoms in order of atomic number. Volumes are in bohr³, each of 0.14818 Å³. The last column has the valence electrons in each basin, and the columns cp, ncp and mult, which label the sites, aren't used. Nor are Pop and Lap, the sums of the whole density and its Laplacian, which the cusps spoil.

```
* Integrated atomic properties
# Integrable properties 1 to 4
# Id   cp   ncp   Name  Z   mult     Volume            Pop             Lap          electrons
  1    1    1      O    8   --   8.70710102E+01  9.20136685E+00 -7.66082778E-02  7.19599278E+00
  2    2    2      O    8   --   8.60254672E+01  9.18358780E+00 -2.71805485E-01  7.18259327E+00
  3    3    3      O    8   --   8.40263002E+01  9.13398232E+00  1.88404055E-02  7.17078993E+00
  4    4    4      O    8   --   7.32336897E+01  9.09804051E+00 -8.51020570E-01  7.10550211E+00
  5    5    5      O    8   --   9.07529869E+01  9.29959789E+00 -1.46202230E-01  7.19364224E+00
  6    6    6      O    8   --   7.25315828E+01  9.08549810E+00  1.82356106E+00  7.11622472E+00
  7    7    7      O    8   --   8.58983818E+01  9.19427497E+00  1.97528008E-01  7.19989065E+00
  8    8    8      O    8   --   7.98783169E+01  9.24847500E+00  3.25703454E-01  7.19808611E+00
  9    9    9      O    8   --   8.65276071E+01  9.17833490E+00 -5.02350449E-01  7.16375511E+00
  10   10   3      O    8   --   8.40263002E+01  9.13398232E+00  1.88404052E-02  7.17078993E+00
  11   11   1      O    8   --   8.70710102E+01  9.20136685E+00 -7.66082774E-02  7.19599278E+00
  12   12   10     O    8   --   7.37751440E+01  9.07041158E+00 -4.09283939E-01  7.11292574E+00
  13   13   5      O    8   --   9.07529869E+01  9.29959789E+00 -1.46202230E-01  7.19364224E+00
  14   14   11     O    8   --   8.20102284E+01  9.20210862E+00 -8.59789234E-01  7.19954070E+00
  15   15   4      O    8   --   7.32336897E+01  9.09804051E+00 -8.51020570E-01  7.10550211E+00
  16   16   9      O    8   --   8.65276071E+01  9.17833490E+00 -5.02350449E-01  7.16375511E+00
  17   17   7      O    8   --   8.58983818E+01  9.19427497E+00  1.97528009E-01  7.19989065E+00
  18   18   12     O    8   --   7.89996453E+01  9.16726436E+00 -3.05326526E-01  7.16746189E+00
  19   19   3      O    8   --   8.40263002E+01  9.13398232E+00  1.88404055E-02  7.17078993E+00
  20   20   10     O    8   --   7.37751440E+01  9.07041158E+00 -4.09283939E-01  7.11292574E+00
  21   21   1      O    8   --   8.70710102E+01  9.20136685E+00 -7.66082778E-02  7.19599278E+00
  22   22   7      O    8   --   8.58983818E+01  9.19427497E+00  1.97528006E-01  7.19989065E+00
  23   23   9      O    8   --   8.65276071E+01  9.17833490E+00 -5.02350449E-01  7.16375511E+00
  24   24   8      O    8   --   7.98783169E+01  9.24847500E+00  3.25703453E-01  7.19808611E+00
  25   25   4      O    8   --   7.32336897E+01  9.09804051E+00 -8.51020570E-01  7.10550211E+00
  26   26   6      O    8   --   7.25315828E+01  9.08549810E+00  1.82356106E+00  7.11622472E+00
  27   27   5      O    8   --   9.07529869E+01  9.29959789E+00 -1.46202234E-01  7.19364224E+00
  28   28   1      O    8   --   8.70710102E+01  9.20136685E+00 -7.66082773E-02  7.19599278E+00
  29   29   3      O    8   --   8.40263002E+01  9.13398232E+00  1.88404052E-02  7.17078993E+00
  30   30   2      O    8   --   8.60254672E+01  9.18358780E+00 -2.71805486E-01  7.18259327E+00
  31   31   9      O    8   --   8.65276071E+01  9.17833490E+00 -5.02350449E-01  7.16375511E+00
  32   32   12     O    8   --   7.89996453E+01  9.16726436E+00 -3.05326526E-01  7.16746189E+00
  33   33   7      O    8   --   8.58983818E+01  9.19427497E+00  1.97528006E-01  7.19989065E+00
  34   34   5      O    8   --   9.07529869E+01  9.29959789E+00 -1.46202235E-01  7.19364224E+00
  35   35   4      O    8   --   7.32336897E+01  9.09804051E+00 -8.51020570E-01  7.10550211E+00
  36   36   11     O    8   --   8.20102284E+01  9.20210862E+00 -8.59789235E-01  7.19954070E+00
  37   37   13     As   33  --   4.07364834E+01  2.88846592E+01  4.65434264E-01  1.21600094E+01
  38   38   13     As   33  --   4.07364834E+01  2.88846592E+01  4.65434264E-01  1.21600094E+01
  39   39   14     As   33  --   4.07928389E+01  2.89515962E+01  1.82711705E-01  1.21583354E+01
  40   40   14     As   33  --   4.07928389E+01  2.89515962E+01  1.82711705E-01  1.21583354E+01
  41   41   15     As   33  --   4.04331678E+01  2.86346569E+01  2.31759594E-01  1.21564563E+01
  42   42   15     As   33  --   4.04331678E+01  2.86346569E+01  2.31759594E-01  1.21564563E+01
  43   43   14     As   33  --   4.07928389E+01  2.89515962E+01  1.82711705E-01  1.21583354E+01
  44   44   14     As   33  --   4.07928389E+01  2.89515962E+01  1.82711705E-01  1.21583354E+01
  45   45   13     As   33  --   4.07364834E+01  2.88846592E+01  4.65434264E-01  1.21600094E+01
  46   46   13     As   33  --   4.07364834E+01  2.88846592E+01  4.65434264E-01  1.21600094E+01
  47   47   15     As   33  --   4.04331678E+01  2.86346569E+01  2.31759594E-01  1.21564563E+01
  48   48   15     As   33  --   4.04331678E+01  2.86346569E+01  2.31759594E-01  1.21564563E+01
  49   49   16     Ag   47  --   1.50439386E+02  4.46434975E+01 -1.91389004E-01  1.83896804E+01
  50   50   17     Ag   47  --   1.23492725E+02  4.46072152E+01 -1.31894678E+00  1.82865142E+01
  51   51   16     Ag   47  --   1.50439386E+02  4.46434975E+01 -1.91389004E-01  1.83896804E+01
  52   52   17     Ag   47  --   1.23492725E+02  4.46072152E+01 -1.31894678E+00  1.82865142E+01
  53   53   18     Au   79  --   1.38875073E+02  7.72963415E+01  8.11087376E+00  1.85043292E+01
  54   54   18     Au   79  --   1.38875073E+02  7.72963415E+01  8.11087376E+00  1.85043292E+01
  55   55   19     Au   79  --   1.55053395E+02  7.55760913E+01 -6.07141917E+00  1.84647985E+01
  56   56   19     Au   79  --   1.55053395E+02  7.55760913E+01 -6.07141917E+00  1.84647985E+01
  57   57   20     Tl   81  --   1.98605199E+02  7.76612304E+01  4.16997405E-01  1.41881236E+01
  58   58   21     Tl   81  --   1.95742582E+02  8.64378931E+01 -2.89360422E-01  1.41809781E+01
  59   59   20     Tl   81  --   1.98605199E+02  7.76612304E+01  4.16997407E-01  1.41881236E+01
  60   60   21     Tl   81  --   1.95742582E+02  8.64378931E+01 -2.89360438E-01  1.41809781E+01
------------------------------------------------------------------------------------------------
  Sum                            5.38874735E+03  1.48866527E+03  1.69851910E-11  6.08000009E+02
```

critic2 took 14.7 s, reading the grids included, with 16 threads (Intel(R) Xeon(R) Processor @ 2.80GHz).

The basins hold 608.000 of the cell's 608 valence electrons, and fill 798.53 of its 798.53 Å³. An atom's charge is the valence count that the calculation gives it, less the electrons N in its basin. Its radius is that of a sphere of the basin's volume.

| Site | Atoms | Fractional position | Valence | N | Charge (e) | Volume (Å³) | Radius (Å) |
| --- | --- | --- | --- | --- | --- | --- | --- |
| Tl1 | 2 | 0.598 0.598 0.938 | 15 | 14.188 | +0.812 | 29.43 | 1.92 |
| Tl2 | 2 | 0.898 0.898 0.934 | 15 | 14.181 | +0.819 | 29.01 | 1.91 |
| Ag1 | 2 | 0.245 0.245 0.920 | 19 | 18.390 | +0.610 | 22.29 | 1.75 |
| Ag2 | 2 | 0.881 0.881 0.513 | 19 | 18.287 | +0.713 | 18.30 | 1.63 |
| As1 | 4 | 0.573 0.234 0.737 | 15 | 12.160 | +2.840 | 6.04 | 1.13 |
| As2 | 4 | 0.909 0.566 0.728 | 15 | 12.158 | +2.842 | 6.04 | 1.13 |
| As3 | 4 | 0.237 0.909 0.732 | 15 | 12.156 | +2.844 | 5.99 | 1.13 |
| Au1 | 2 | 0.309 0.691 0.500 | 19 | 18.504 | +0.496 | 20.58 | 1.70 |
| Au2 | 2 | 0.326 0.326 0.506 | 19 | 18.465 | +0.535 | 22.98 | 1.76 |
| O1 | 4 | 0.500 0.109 0.816 | 6 | 7.196 | -1.196 | 12.90 | 1.45 |
| O2 | 2 | 0.447 0.447 0.812 | 6 | 7.183 | -1.183 | 12.75 | 1.45 |
| O3 | 4 | 0.652 0.029 0.654 | 6 | 7.171 | -1.171 | 12.45 | 1.44 |
| O4 | 4 | 0.691 0.322 0.656 | 6 | 7.106 | -1.106 | 10.85 | 1.37 |
| O5 | 4 | 0.782 0.163 0.813 | 6 | 7.194 | -1.194 | 13.45 | 1.48 |
| O6 | 2 | 0.355 0.355 0.660 | 6 | 7.116 | -1.116 | 10.75 | 1.37 |
| O7 | 4 | 0.828 0.447 0.809 | 6 | 7.200 | -1.200 | 12.73 | 1.45 |
| O8 | 2 | 0.774 0.774 0.807 | 6 | 7.198 | -1.198 | 11.84 | 1.41 |
| O9 | 4 | 0.988 0.357 0.652 | 6 | 7.164 | -1.164 | 12.82 | 1.45 |
| O10 | 2 | 0.693 0.693 0.649 | 6 | 7.113 | -1.113 | 10.93 | 1.38 |
| O11 | 2 | 0.113 0.113 0.812 | 6 | 7.199 | -1.199 | 12.15 | 1.43 |
| O12 | 2 | 0.027 0.027 0.651 | 6 | 7.168 | -1.168 | 11.71 | 1.41 |

For an error bar the charges were found again in r²SCAN with lighter settings: 500 eV, a 2×2×1 mesh, a grid of 100×100×160 points and no rVV10.

```
* Integrated atomic properties
# Integrable properties 1 to 4
# Id   cp   ncp   Name  Z   mult     Volume            Pop             Lap          electrons
  1    1    1      O    8   --   8.69006587E+01  9.18298927E+00  3.12887424E-01  7.19782413E+00
  2    2    2      O    8   --   8.61233455E+01  9.16892331E+00 -1.37176462E+00  7.18406021E+00
  3    3    3      O    8   --   8.39556674E+01  9.17546886E+00  3.50891073E-01  7.17153947E+00
  4    4    4      O    8   --   7.34173162E+01  9.24204742E+00 -9.66119719E+00  7.10914499E+00
  5    5    5      O    8   --   9.05389305E+01  9.19579817E+00  5.77196099E-01  7.19448813E+00
  6    6    6      O    8   --   7.26865544E+01  9.03694976E+00 -1.98298586E+00  7.11931405E+00
  7    7    7      O    8   --   8.57085610E+01  9.11445474E+00  6.27756152E-01  7.20095584E+00
  8    8    8      O    8   --   7.98202226E+01  9.18576773E+00  3.00407714E-01  7.19886057E+00
  9    9    9      O    8   --   8.64636243E+01  9.11170088E+00  6.30065189E-01  7.16367594E+00
  10   10   3      O    8   --   8.39556674E+01  9.17546886E+00  3.50891073E-01  7.17153947E+00
  11   11   1      O    8   --   8.69006587E+01  9.18298927E+00  3.12887425E-01  7.19782413E+00
  12   12   10     O    8   --   7.39784600E+01  9.06850999E+00 -2.23694962E+00  7.11656805E+00
  13   13   5      O    8   --   9.05389305E+01  9.19579817E+00  5.77196098E-01  7.19448813E+00
  14   14   11     O    8   --   8.20808339E+01  9.17473397E+00 -6.72984413E-02  7.20148388E+00
  15   15   4      O    8   --   7.34173162E+01  9.24204742E+00 -9.66119719E+00  7.10914499E+00
  16   16   9      O    8   --   8.64636243E+01  9.11170088E+00  6.30065189E-01  7.16367594E+00
  17   17   7      O    8   --   8.57085610E+01  9.11445474E+00  6.27756152E-01  7.20095584E+00
  18   18   12     O    8   --   7.89421681E+01  9.11518602E+00 -5.89496057E-01  7.16702936E+00
  19   19   3      O    8   --   8.39556674E+01  9.17546886E+00  3.50891073E-01  7.17153947E+00
  20   20   10     O    8   --   7.39784600E+01  9.06850999E+00 -2.23694962E+00  7.11656805E+00
  21   21   1      O    8   --   8.69006587E+01  9.18298927E+00  3.12887424E-01  7.19782413E+00
  22   22   7      O    8   --   8.57085610E+01  9.11445474E+00  6.27756152E-01  7.20095584E+00
  23   23   9      O    8   --   8.64636243E+01  9.11170088E+00  6.30065189E-01  7.16367594E+00
  24   24   8      O    8   --   7.98202226E+01  9.18576773E+00  3.00407715E-01  7.19886057E+00
  25   25   4      O    8   --   7.34173162E+01  9.24204742E+00 -9.66119719E+00  7.10914499E+00
  26   26   6      O    8   --   7.26865544E+01  9.03694976E+00 -1.98298586E+00  7.11931405E+00
  27   27   5      O    8   --   9.05389305E+01  9.19579817E+00  5.77196098E-01  7.19448813E+00
  28   28   1      O    8   --   8.69006587E+01  9.18298927E+00  3.12887425E-01  7.19782413E+00
  29   29   3      O    8   --   8.39556674E+01  9.17546886E+00  3.50891074E-01  7.17153947E+00
  30   30   2      O    8   --   8.61233455E+01  9.16892331E+00 -1.37176462E+00  7.18406021E+00
  31   31   9      O    8   --   8.64636243E+01  9.11170088E+00  6.30065189E-01  7.16367594E+00
  32   32   12     O    8   --   7.89421681E+01  9.11518602E+00 -5.89496057E-01  7.16702936E+00
  33   33   7      O    8   --   8.57085610E+01  9.11445474E+00  6.27756152E-01  7.20095584E+00
  34   34   5      O    8   --   9.05389305E+01  9.19579817E+00  5.77196098E-01  7.19448813E+00
  35   35   4      O    8   --   7.34173162E+01  9.24204742E+00 -9.66119719E+00  7.10914499E+00
  36   36   11     O    8   --   8.20808339E+01  9.17473397E+00 -6.72984412E-02  7.20148388E+00
  37   37   13     As   33  --   4.06482620E+01  2.86696972E+01 -5.16488668E-01  1.21567847E+01
  38   38   13     As   33  --   4.06482620E+01  2.86696972E+01 -5.16488668E-01  1.21567847E+01
  39   39   14     As   33  --   4.07350567E+01  2.85503725E+01 -7.78643826E-01  1.21558814E+01
  40   40   14     As   33  --   4.07350567E+01  2.85503725E+01 -7.78643826E-01  1.21558814E+01
  41   41   15     As   33  --   4.03645817E+01  2.99526923E+01 -6.59012673E-01  1.21538479E+01
  42   42   15     As   33  --   4.03645817E+01  2.99526923E+01 -6.59012673E-01  1.21538479E+01
  43   43   14     As   33  --   4.07350567E+01  2.85503725E+01 -7.78643826E-01  1.21558814E+01
  44   44   14     As   33  --   4.07350567E+01  2.85503725E+01 -7.78643826E-01  1.21558814E+01
  45   45   13     As   33  --   4.06482620E+01  2.86696972E+01 -5.16488668E-01  1.21567847E+01
  46   46   13     As   33  --   4.06482620E+01  2.86696972E+01 -5.16488668E-01  1.21567847E+01
  47   47   15     As   33  --   4.03645817E+01  2.99526923E+01 -6.59012673E-01  1.21538479E+01
  48   48   15     As   33  --   4.03645817E+01  2.99526923E+01 -6.59012673E-01  1.21538479E+01
  49   49   16     Ag   47  --   1.50499508E+02  4.48014853E+01 -2.90988424E-01  1.83883426E+01
  50   50   17     Ag   47  --   1.23916637E+02  4.76665388E+01 -2.29962366E+01  1.82903387E+01
  51   51   16     Ag   47  --   1.50499508E+02  4.48014853E+01 -2.90988423E-01  1.83883426E+01
  52   52   17     Ag   47  --   1.23916637E+02  4.76665388E+01 -2.29962366E+01  1.82903387E+01
  53   53   18     Au   79  --   1.38527457E+02  1.45989983E+02 -1.58915860E+02  1.84994832E+01
  54   54   18     Au   79  --   1.38527457E+02  1.45989983E+02 -1.58915860E+02  1.84994832E+01
  55   55   19     Au   79  --   1.54844643E+02  7.32112707E+01  2.05443120E+02  1.84615219E+01
  56   56   19     Au   79  --   1.54844643E+02  7.32112707E+01  2.05443120E+02  1.84615219E+01
  57   57   20     Tl   81  --   1.99258308E+02  8.53400539E+01  9.82887551E-01  1.41856251E+01
  58   58   21     Tl   81  --   1.96230223E+02  7.44767595E+01 -4.17422811E-02  1.41790950E+01
  59   59   20     Tl   81  --   1.99258308E+02  8.53400539E+01  9.82887553E-01  1.41856251E+01
  60   60   21     Tl   81  --   1.96230223E+02  7.44767595E+01 -4.17422820E-02  1.41790950E+01
------------------------------------------------------------------------------------------------
  Sum                            5.38874735E+03  1.62125321E+03 -4.79696075E-11  6.08000015E+02
```

critic2 took 5.9 s, reading the grids included, with 16 threads (Intel(R) Xeon(R) Processor @ 2.80GHz).

Then they were found with those settings in the hybrid HSE06.

```
       N       E                     dE             d eps       ncg     rms          rms(c)
DAV:   1    -0.388996272831E+03   -0.38900E+03   -0.17822E+01  2752   0.217E+01    0.127E+01
DAV:   2    -0.389246022348E+03   -0.24975E+00   -0.20446E+00  3088   0.690E+00    0.928E+00
DAV:   3    -0.389243130373E+03    0.28920E-02   -0.20976E-01  3376   0.205E+00    0.687E+00
DAV:   4    -0.389231587594E+03    0.11543E-01   -0.28391E-02  2864   0.872E-01    0.500E+00
DAV:   5    -0.389223328272E+03    0.82593E-02   -0.43418E-03  1648   0.388E-01    0.372E+00
DAV:   6    -0.389218637034E+03    0.46912E-02   -0.29974E-03  1392   0.275E-01    0.269E+00
DAV:   7    -0.389216082608E+03    0.25544E-02   -0.18234E-03  1184   0.253E-01    0.207E+00
DAV:   8    -0.389214729610E+03    0.13530E-02   -0.17800E-03  1200   0.243E-01    0.148E+00
DAV:   9    -0.389214011846E+03    0.71776E-03   -0.12524E-03  1104   0.244E-01    0.116E+00
DAV:  10    -0.389213667062E+03    0.34478E-03   -0.12910E-03  1136   0.215E-01    0.842E-01
DAV:  11    -0.389213506190E+03    0.16087E-03   -0.94089E-04  1104   0.213E-01    0.666E-01
DAV:  12    -0.389213448707E+03    0.57484E-04   -0.80650E-04  1104   0.177E-01    0.489E-01
DAV:  13    -0.389213437293E+03    0.11414E-04   -0.60108E-04  1104   0.170E-01    0.386E-01
DAV:  14    -0.389213447729E+03   -0.10436E-04   -0.47288E-04  1104   0.140E-01
   1 F= -.38921345E+03 E0= -.38921345E+03  d E =-.902820-107
```

```
* Integrated atomic properties
# Integrable properties 1 to 4
# Id   cp   ncp   Name  Z   mult     Volume            Pop             Lap          electrons
  1    1    1      O    8   --   8.72856871E+01  9.20428306E+00  2.55155560E-01  7.21914973E+00
  2    2    2      O    8   --   8.65237054E+01  9.19369227E+00 -1.29779731E+00  7.20873424E+00
  3    3    3      O    8   --   8.44309774E+01  9.19796190E+00  3.10966798E-01  7.19401252E+00
  4    4    4      O    8   --   7.38035933E+01  9.26601291E+00 -9.85058792E+00  7.13297405E+00
  5    5    5      O    8   --   9.09192148E+01  9.21934508E+00  6.22561704E-01  7.21808915E+00
  6    6    6      O    8   --   7.30495653E+01  9.06053607E+00 -1.86901751E+00  7.14263467E+00
  7    7    7      O    8   --   8.61001352E+01  9.13700888E+00  6.13371511E-01  7.22353414E+00
  8    8    8      O    8   --   8.02036199E+01  9.20992375E+00  2.87603435E-01  7.22297168E+00
  9    9    9      O    8   --   8.70401950E+01  9.13519650E+00  7.66507258E-01  7.18718127E+00
  10   10   3      O    8   --   8.44309785E+01  9.19796136E+00  3.10963788E-01  7.19401201E+00
  11   11   1      O    8   --   8.72857034E+01  9.20428330E+00  2.55157050E-01  7.21914967E+00
  12   12   10     O    8   --   7.43824259E+01  9.09255435E+00 -2.25943520E+00  7.14037369E+00
  13   13   5      O    8   --   9.09192101E+01  9.21934504E+00  6.22542782E-01  7.21808916E+00
  14   14   11     O    8   --   8.23315782E+01  9.19491903E+00 -1.15238160E-01  7.22175707E+00
  15   15   4      O    8   --   7.38035880E+01  9.26601251E+00 -9.85066087E+00  7.13297376E+00
  16   16   9      O    8   --   8.70401972E+01  9.13519622E+00  7.66512520E-01  7.18718131E+00
  17   17   7      O    8   --   8.61001739E+01  9.13700896E+00  6.13379825E-01  7.22353443E+00
  18   18   12     O    8   --   7.94207971E+01  9.13928763E+00 -6.59933364E-01  7.19104623E+00
  19   19   3      O    8   --   8.44309738E+01  9.19796159E+00  3.10968153E-01  7.19401248E+00
  20   20   10     O    8   --   7.43824193E+01  9.09255410E+00 -2.25943415E+00  7.14037358E+00
  21   21   1      O    8   --   8.72856962E+01  9.20428342E+00  2.55154455E-01  7.21914985E+00
  22   22   7      O    8   --   8.61001619E+01  9.13700925E+00  6.13364896E-01  7.22353476E+00
  23   23   9      O    8   --   8.70401958E+01  9.13519678E+00  7.66506621E-01  7.18718179E+00
  24   24   8      O    8   --   8.02036214E+01  9.20992417E+00  2.87602363E-01  7.22297200E+00
  25   25   4      O    8   --   7.38035881E+01  9.26601274E+00 -9.85056757E+00  7.13297398E+00
  26   26   6      O    8   --   7.30495684E+01  9.06053608E+00 -1.86900688E+00  7.14263477E+00
  27   27   5      O    8   --   9.09192289E+01  9.21934480E+00  6.22581955E-01  7.21808933E+00
  28   28   1      O    8   --   8.72856879E+01  9.20428354E+00  2.55157860E-01  7.21915017E+00
  29   29   3      O    8   --   8.44309894E+01  9.19796270E+00  3.10975535E-01  7.19401330E+00
  30   30   2      O    8   --   8.65237157E+01  9.19369238E+00 -1.29777313E+00  7.20873435E+00
  31   31   9      O    8   --   8.70401957E+01  9.13519649E+00  7.66506574E-01  7.18718154E+00
  32   32   12     O    8   --   7.94208027E+01  9.13928825E+00 -6.59947178E-01  7.19104680E+00
  33   33   7      O    8   --   8.61001595E+01  9.13700964E+00  6.13368954E-01  7.22353480E+00
  34   34   5      O    8   --   9.09192228E+01  9.21934490E+00  6.22562119E-01  7.21808923E+00
  35   35   4      O    8   --   7.38035904E+01  9.26601240E+00 -9.85066580E+00  7.13297380E+00
  36   36   11     O    8   --   8.23315860E+01  9.19491940E+00 -1.15248206E-01  7.22175762E+00
  37   37   13     As   33  --   3.99245886E+01  2.86163275E+01 -5.67968918E-01  1.21022629E+01
  38   38   13     As   33  --   3.99245993E+01  2.86163296E+01 -5.67968595E-01  1.21022638E+01
  39   39   14     As   33  --   4.00105283E+01  2.84974174E+01 -8.32546988E-01  1.21017974E+01
  40   40   14     As   33  --   4.00105167E+01  2.84974163E+01 -8.32546944E-01  1.21017965E+01
  41   41   15     As   33  --   3.96628693E+01  2.99006742E+01 -7.01221289E-01  1.21006216E+01
  42   42   15     As   33  --   3.96628699E+01  2.99006731E+01 -7.01222525E-01  1.21006213E+01
  43   43   14     As   33  --   4.00105136E+01  2.84974149E+01 -8.32547364E-01  1.21017961E+01
  44   44   14     As   33  --   4.00105049E+01  2.84974138E+01 -8.32547448E-01  1.21017954E+01
  45   45   13     As   33  --   3.99245839E+01  2.86163265E+01 -5.67973273E-01  1.21022623E+01
  46   46   13     As   33  --   3.99245994E+01  2.86163293E+01 -5.67969496E-01  1.21022638E+01
  47   47   15     As   33  --   3.96628623E+01  2.99006724E+01 -7.01223694E-01  1.21006207E+01
  48   48   15     As   33  --   3.96628650E+01  2.99006723E+01 -7.01224854E-01  1.21006209E+01
  49   49   16     Ag   47  --   1.49949727E+02  4.48031070E+01 -4.30522888E-01  1.83903424E+01
  50   50   17     Ag   47  --   1.23299892E+02  4.76556072E+01 -2.33358423E+01  1.82793822E+01
  51   51   16     Ag   47  --   1.49949721E+02  4.48031066E+01 -4.30534753E-01  1.83903424E+01
  52   52   17     Ag   47  --   1.23299888E+02  4.76556073E+01 -2.33360676E+01  1.82793822E+01
  53   53   18     Au   79  --   1.38015962E+02  1.45971842E+02 -1.56507924E+02  1.84826773E+01
  54   54   18     Au   79  --   1.38015968E+02  1.45971840E+02 -1.56507606E+02  1.84826768E+01
  55   55   19     Au   79  --   1.54138696E+02  7.31948161E+01  2.03880693E+02  1.84453316E+01
  56   56   19     Au   79  --   1.54138680E+02  7.31948152E+01  2.03880378E+02  1.84453310E+01
  57   57   20     Tl   81  --   1.98841867E+02  8.53134764E+01  9.73809743E-01  1.41604097E+01
  58   58   21     Tl   81  --   1.95860204E+02  7.44515343E+01  1.01288654E-01  1.41551018E+01
  59   59   20     Tl   81  --   1.98841868E+02  8.53134747E+01  9.73844990E-01  1.41604100E+01
  60   60   21     Tl   81  --   1.95860231E+02  7.44515364E+01  1.01286950E-01  1.41551022E+01
------------------------------------------------------------------------------------------------
  Sum                            5.38874735E+03  1.62125949E+03 -1.40240874E-11  6.08000015E+02
```

The error bar is the root of the sum of the squares of the two changes in each element's mean. It covers the settings and the choice between these two functionals, and not the choice of how to divide space.

| Element | First run (e) | Lighter settings (e) | HSE06 (e) | ± |
| --- | --- | --- | --- | --- |
| Tl | +0.815 | +0.818 | +0.842 | 0.025 |
| Ag | +0.662 | +0.661 | +0.665 | 0.005 |
| As | +2.842 | +2.844 | +2.898 | 0.054 |
| Au | +0.515 | +0.519 | +0.536 | 0.017 |
| O | -1.169 | -1.170 | -1.193 | 0.023 |

Hirshfeld's rule divides space otherwise. It shares the density at each point among the atoms in proportion to their free, neutral densities, and usually gives smaller charges. Here it was applied to the smooth valence density of the first run.

```
* Integrated atomic properties
# Integrable properties 1 to 4
# Id   cp   ncp   Name  Z   mult     Volume            Pop             Lap          electrons
  1    1    1      O    8   --   5.73154967E+01  8.29064153E+00 -2.23953014E+00  6.31193954E+00
  2    2    2      O    8   --   5.82898057E+01  8.28940714E+00 -2.24594794E+00  6.31467495E+00
  3    3    3      O    8   --   5.76345655E+01  8.24789166E+00 -2.16237519E+00  6.31244122E+00
  4    4    4      O    8   --   5.19613365E+01  8.23245807E+00 -2.18153670E+00  6.26235486E+00
  5    5    5      O    8   --   5.88000287E+01  8.39212895E+00 -2.28952116E+00  6.31162026E+00
  6    6    6      O    8   --   5.12661946E+01  8.21331446E+00 -2.19449196E+00  6.26691783E+00
  7    7    7      O    8   --   5.66515630E+01  8.28256372E+00 -2.28841221E+00  6.31329122E+00
  8    8    8      O    8   --   5.38344974E+01  8.33644032E+00 -2.32913336E+00  6.31069988E+00
  9    9    9      O    8   --   6.01922374E+01  8.30214985E+00 -2.12168897E+00  6.31598336E+00
  10   10   3      O    8   --   5.76345655E+01  8.24789166E+00 -2.16237519E+00  6.31244122E+00
  11   11   1      O    8   --   5.73154967E+01  8.29064153E+00 -2.23953014E+00  6.31193954E+00
  12   12   10     O    8   --   5.19673161E+01  8.19887869E+00 -2.19198417E+00  6.26357591E+00
  13   13   5      O    8   --   5.88000287E+01  8.39212895E+00 -2.28952116E+00  6.31162026E+00
  14   14   11     O    8   --   5.55892337E+01  8.28572953E+00 -2.25269928E+00  6.31139948E+00
  15   15   4      O    8   --   5.19613365E+01  8.23245807E+00 -2.18153670E+00  6.26235486E+00
  16   16   9      O    8   --   6.01922374E+01  8.30214985E+00 -2.12168897E+00  6.31598336E+00
  17   17   7      O    8   --   5.66515630E+01  8.28256372E+00 -2.28841221E+00  6.31329122E+00
  18   18   12     O    8   --   5.49645422E+01  8.28011363E+00 -2.19826795E+00  6.30678301E+00
  19   19   3      O    8   --   5.76345655E+01  8.24789166E+00 -2.16237519E+00  6.31244122E+00
  20   20   10     O    8   --   5.19673161E+01  8.19887869E+00 -2.19198417E+00  6.26357591E+00
  21   21   1      O    8   --   5.73154967E+01  8.29064153E+00 -2.23953014E+00  6.31193954E+00
  22   22   7      O    8   --   5.66515630E+01  8.28256372E+00 -2.28841221E+00  6.31329122E+00
  23   23   9      O    8   --   6.01922374E+01  8.30214985E+00 -2.12168897E+00  6.31598336E+00
  24   24   8      O    8   --   5.38344974E+01  8.33644032E+00 -2.32913336E+00  6.31069988E+00
  25   25   4      O    8   --   5.19613365E+01  8.23245807E+00 -2.18153670E+00  6.26235486E+00
  26   26   6      O    8   --   5.12661946E+01  8.21331446E+00 -2.19449196E+00  6.26691783E+00
  27   27   5      O    8   --   5.88000287E+01  8.39212895E+00 -2.28952116E+00  6.31162026E+00
  28   28   1      O    8   --   5.73154967E+01  8.29064153E+00 -2.23953014E+00  6.31193954E+00
  29   29   3      O    8   --   5.76345655E+01  8.24789166E+00 -2.16237519E+00  6.31244122E+00
  30   30   2      O    8   --   5.82898057E+01  8.28940714E+00 -2.24594794E+00  6.31467495E+00
  31   31   9      O    8   --   6.01922374E+01  8.30214985E+00 -2.12168897E+00  6.31598336E+00
  32   32   12     O    8   --   5.49645422E+01  8.28011363E+00 -2.19826795E+00  6.30678301E+00
  33   33   7      O    8   --   5.66515630E+01  8.28256372E+00 -2.28841221E+00  6.31329122E+00
  34   34   5      O    8   --   5.88000287E+01  8.39212895E+00 -2.28952116E+00  6.31162026E+00
  35   35   4      O    8   --   5.19613365E+01  8.23245807E+00 -2.18153670E+00  6.26235486E+00
  36   36   11     O    8   --   5.55892337E+01  8.28572953E+00 -2.25269928E+00  6.31139948E+00
  37   37   13     As   33  --   9.89718627E+01  3.11768465E+01  5.43549572E+00  1.43703956E+01
  38   38   13     As   33  --   9.89718627E+01  3.11768465E+01  5.43549572E+00  1.43703956E+01
  39   39   14     As   33  --   9.99265945E+01  3.12441178E+01  5.42318033E+00  1.43690293E+01
  40   40   14     As   33  --   9.99265945E+01  3.12441178E+01  5.42318033E+00  1.43690293E+01
  41   41   15     As   33  --   9.83147668E+01  3.09331644E+01  5.43330598E+00  1.43729370E+01
  42   42   15     As   33  --   9.83147668E+01  3.09331644E+01  5.43330598E+00  1.43729370E+01
  43   43   14     As   33  --   9.99265945E+01  3.12441178E+01  5.42318033E+00  1.43690293E+01
  44   44   14     As   33  --   9.99265945E+01  3.12441178E+01  5.42318033E+00  1.43690293E+01
  45   45   13     As   33  --   9.89718627E+01  3.11768465E+01  5.43549572E+00  1.43703956E+01
  46   46   13     As   33  --   9.89718627E+01  3.11768465E+01  5.43549572E+00  1.43703956E+01
  47   47   15     As   33  --   9.83147668E+01  3.09331644E+01  5.43330598E+00  1.43729370E+01
  48   48   15     As   33  --   9.83147668E+01  3.09331644E+01  5.43330598E+00  1.43729370E+01
  49   49   16     Ag   47  --   1.68703333E+02  4.49689505E+01  8.26316963E-01  1.87110659E+01
  50   50   17     Ag   47  --   1.50845400E+02  4.50472264E+01  1.35208933E+00  1.87266175E+01
  51   51   16     Ag   47  --   1.68703333E+02  4.49689505E+01  8.26316963E-01  1.87110659E+01
  52   52   17     Ag   47  --   1.50845400E+02  4.50472264E+01  1.35208933E+00  1.87266175E+01
  53   53   18     Au   79  --   1.45163261E+02  7.75664726E+01  7.85194578E-01  1.87802791E+01
  54   54   18     Au   79  --   1.45163261E+02  7.75664726E+01  7.85194578E-01  1.87802791E+01
  55   55   19     Au   79  --   1.62363158E+02  7.58774361E+01  8.70723247E-01  1.87714627E+01
  56   56   19     Au   79  --   1.62363158E+02  7.58774361E+01  8.70723247E-01  1.87714627E+01
  57   57   20     Tl   81  --   2.32033952E+02  7.81416111E+01  1.77094442E+00  1.46791837E+01
  58   58   21     Tl   81  --   2.29816079E+02  8.69231286E+01  1.78942082E+00  1.46773596E+01
  59   59   20     Tl   81  --   2.32033952E+02  7.81416111E+01  1.77094442E+00  1.46791837E+01
  60   60   21     Tl   81  --   2.29816079E+02  8.69231286E+01  1.78942082E+00  1.46773596E+01
------------------------------------------------------------------------------------------------
  Sum                            5.38874735E+03  1.48866527E+03  2.75601764E-10  6.08000009E+02
```

critic2 took 35.5 s, reading the grids included, with 16 threads (Intel(R) Xeon(R) Processor @ 2.80GHz).

| Element | Valence | Mean N | Hirshfeld charge (e) | Bader charge (e) |
| --- | --- | --- | --- | --- |
| Tl | 15 | 14.678 | +0.322 | +0.815 |
| Ag | 19 | 18.719 | +0.281 | +0.662 |
| As | 15 | 14.371 | +0.629 | +2.842 |
| Au | 19 | 18.776 | +0.224 | +0.515 |
| O | 6 | 6.302 | -0.302 | -1.169 |

The nominal charges are oxidation states that were assumed with the composition, and not calculated, so they need not be this structure's. Against them the mean Bader charges are Tl +0.82 for +1 (82%), Ag +0.66 for +1 (66%), As +2.84 for +5 (57%), Au +0.52 for +1 (52%) and O -1.17 for -2 (58%).

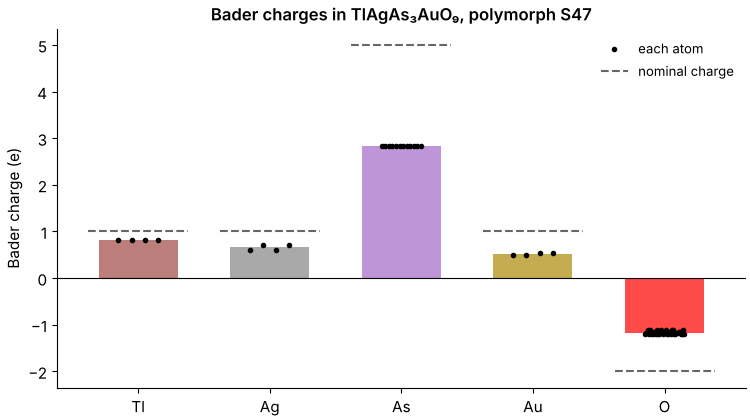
The Bader charge of each atom (dots) and each element's mean (bars), with the assumed nominal charges (dashed).

Neighbours are pairs with no third atom in the sphere that they span, and within 1.2 times either atom's nearest distance, with each distance scaled by the two covalent radii. A contact with under a fifth of the density of the densest one between the same elements is left out, as is one whose line dips twice. Along each pair's straight line the density of all electrons was interpolated, and its least value found. That lies close to the bond critical point of an unbent bond. It is low where closed shells touch, and higher where electrons are shared. Its place divides the distance into two radii.

| Pair | Distance (Å) | In the cell | Least density (e/Å³) | First radius (Å) | Second radius (Å) |
| --- | --- | --- | --- | --- | --- |
| As2–O9 | 1.814 | 4 | 1.073 | 0.85 | 0.96 |
| As2–O3 | 1.818 | 4 | 1.062 | 0.85 | 0.96 |
| As3–O11 | 1.818 | 4 | 1.052 | 0.85 | 0.96 |
| As1–O1 | 1.819 | 4 | 1.056 | 0.85 | 0.96 |
| As1–O5 | 1.821 | 4 | 1.049 | 0.86 | 0.97 |
| As3–O9 | 1.823 | 4 | 1.055 | 0.86 | 0.97 |
| As3–O7 | 1.825 | 4 | 1.036 | 0.86 | 0.97 |
| As1–O3 | 1.833 | 4 | 1.027 | 0.86 | 0.97 |
| As1–O2 | 1.835 | 4 | 1.021 | 0.86 | 0.97 |
| As2–O8 | 1.838 | 4 | 1.005 | 0.86 | 0.97 |
| As3–O12 | 1.840 | 4 | 1.014 | 0.86 | 0.98 |
| As2–O7 | 1.843 | 4 | 0.996 | 0.87 | 0.98 |
| As2–O1 | 1.854 | 4 | 0.973 | 0.87 | 0.98 |
| As3–O5 | 1.855 | 4 | 0.971 | 0.87 | 0.98 |
| As1–O6 | 1.866 | 4 | 0.940 | 0.88 | 0.99 |
| As1–O4 | 1.869 | 4 | 0.935 | 0.88 | 0.99 |
| As3–O4 | 1.870 | 4 | 0.933 | 0.88 | 0.99 |
| As2–O10 | 1.873 | 4 | 0.925 | 0.88 | 0.99 |
| Au2–O10 | 2.015 | 2 | 0.809 | 1.07 | 0.95 |
| Au1–O4 | 2.021 | 4 | 0.801 | 1.07 | 0.95 |
| Au2–O6 | 2.032 | 2 | 0.773 | 1.08 | 0.96 |
| Tl2–O8 | 2.401 | 2 | 0.344 | 1.27 | 1.13 |
| Tl1–O7 | 2.402 | 4 | 0.342 | 1.27 | 1.13 |
| Ag1–O1 | 2.321 | 4 | 0.344 | 1.21 | 1.11 |
| Ag1–O11 | 2.328 | 2 | 0.337 | 1.21 | 1.12 |
| Ag2–O3 | 2.508 | 4 | 0.221 | 1.30 | 1.20 |
| Ag2–O12 | 2.566 | 2 | 0.206 | 1.33 | 1.23 |
| Tl2–Ag1 | 2.875 | 2 | 0.238 | 1.50 | 1.38 |
| Tl1–Ag1 | 2.895 | 2 | 0.235 | 1.51 | 1.39 |
| Au1–Au2 | 3.014 | 4 | 0.214 | 1.51 | 1.51 |
| Au1–Au1 | 3.219 | 1 | 0.145 | 1.61 | 1.61 |
| Ag2–Au2 | 3.026 | 2 | 0.170 | 1.45 | 1.57 |
| Ag2–Au1 | 3.134 | 4 | 0.140 | 1.50 | 1.63 |
| Tl1–Tl1 | 3.344 | 1 | 0.118 | 1.67 | 1.67 |
| Tl2–Tl2 | 3.387 | 1 | 0.114 | 1.69 | 1.69 |
| Ag2–Ag2 | 3.497 | 1 | 0.059 | 1.75 | 1.75 |

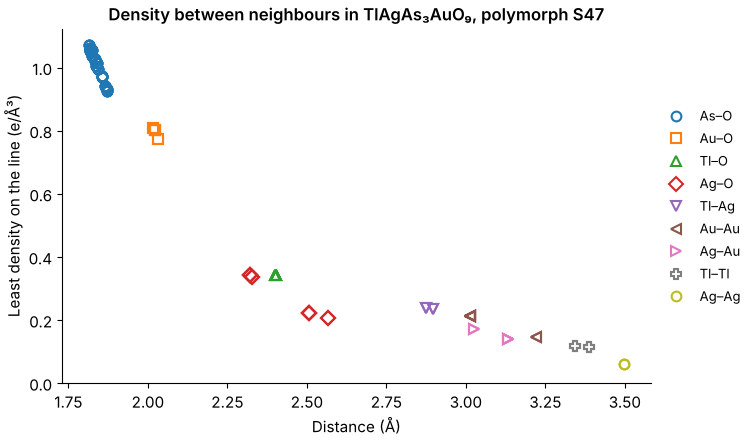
The least electron density on the straight line between each pair of neighbours, against their distance.

This is the density in e/Å³ along the densest contact of each pair of elements, against the share of the way from the first atom to the second.

| Share | As–O, 1.81 Å | Au–O, 2.02 Å | Tl–O, 2.40 Å | Ag–O, 2.32 Å | Tl–Ag, 2.88 Å | Au–Au, 3.01 Å | Ag–Au, 3.03 Å | Tl–Tl, 3.34 Å | Ag–Ag, 3.50 Å |
| --- | --- | --- | --- | --- | --- | --- | --- | --- | --- |
| 0.15 | 62.9 | 78.8 | 35.9 | 20.9 | 20.5 | 16.6 | 13.7 | 13.4 | 9.81 |
| 0.20 | 26.4 | 24.1 | 15.3 | 13.3 | 8.6 | 6.92 | 6.16 | 4.81 | 3.44 |
| 0.25 | 9.98 | 12.1 | 7.45 | 7.21 | 3.52 | 2.94 | 2.42 | 1.77 | 1.18 |
| 0.30 | 3.99 | 6.44 | 3.5 | 3.47 | 1.55 | 1.32 | 0.992 | 0.749 | 0.449 |
| 0.35 | 1.96 | 3.38 | 1.69 | 1.66 | 0.778 | 0.652 | 0.456 | 0.367 | 0.199 |
| 0.40 | 1.28 | 1.84 | 0.875 | 0.838 | 0.451 | 0.365 | 0.251 | 0.206 | 0.105 |
| 0.45 | 1.09 | 1.13 | 0.513 | 0.482 | 0.302 | 0.246 | 0.179 | 0.138 | 0.0688 |
| 0.50 | 1.09 | 0.85 | 0.367 | 0.355 | 0.243 | 0.214 | 0.175 | 0.118 | 0.0595 |
| 0.55 | 1.23 | 0.822 | 0.35 | 0.361 | 0.251 | 0.248 | 0.228 | 0.138 | 0.0688 |
| 0.60 | 1.51 | 0.985 | 0.44 | 0.476 | 0.343 | 0.368 | 0.357 | 0.206 | 0.105 |
| 0.65 | 1.96 | 1.36 | 0.666 | 0.736 | 0.608 | 0.656 | 0.646 | 0.367 | 0.199 |
| 0.70 | 2.66 | 1.99 | 1.12 | 1.24 | 1.29 | 1.32 | 1.3 | 0.749 | 0.449 |
| 0.75 | 3.67 | 3 | 1.95 | 2.13 | 3.05 | 2.93 | 2.89 | 1.77 | 1.18 |
| 0.80 | 4.97 | 4.44 | 3.37 | 3.61 | 7.39 | 6.91 | 6.82 | 4.81 | 3.44 |
| 0.85 | 6.7 | 6.27 | 5.49 | 5.74 | 15 | 16.6 | 16.4 | 13.4 | 9.81 |

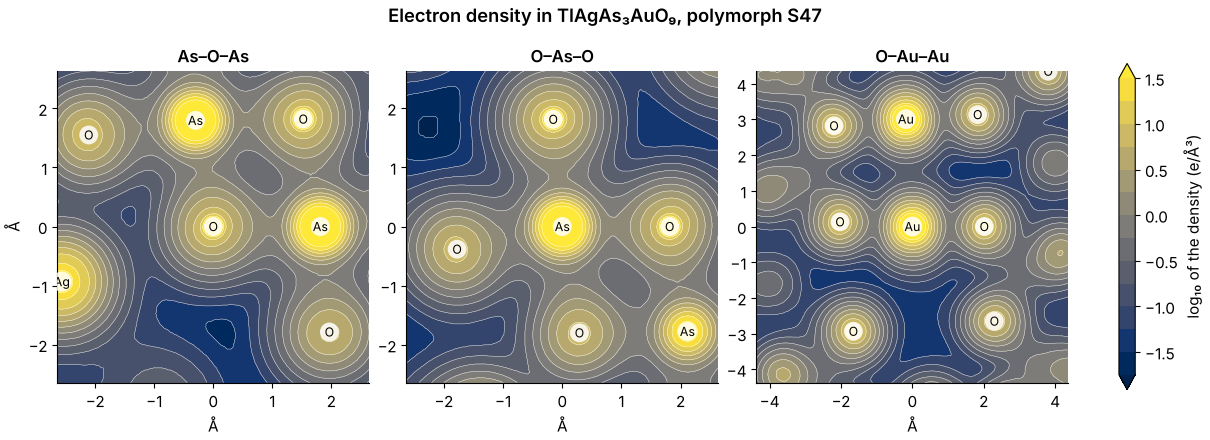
The density of all electrons in planes through As–O–As, O–As–O and O–Au–Au, with contours a quarter of a decade apart. Atoms within 0.35 Å of a plane are labelled.

The electron localisation function, ELF, is near 1 where electrons pair, 0.5 in a uniform gas, and near 0 between closed shells. It was found from the smooth valence orbitals on a grid of 54×54×80 points, so it is only qualitative near a nucleus, and means nothing inside the cores. These are its values along the same lines.

| Share | As–O | Au–O | Tl–O | Ag–O | Tl–Ag | Au–Au | Ag–Au | Tl–Tl | Ag–Ag |
| --- | --- | --- | --- | --- | --- | --- | --- | --- | --- |
| 0.25 | 0.42 | 0.60 | 0.14 | 0.62 | 0.21 | 0.53 | 0.51 | 0.31 | 0.41 |
| 0.30 | 0.52 | 0.53 | 0.18 | 0.55 | 0.36 | 0.45 | 0.37 | 0.41 | 0.25 |
| 0.35 | 0.62 | 0.41 | 0.27 | 0.42 | 0.44 | 0.36 | 0.24 | 0.38 | 0.15 |
| 0.40 | 0.68 | 0.29 | 0.31 | 0.25 | 0.40 | 0.28 | 0.14 | 0.29 | 0.08 |
| 0.45 | 0.70 | 0.18 | 0.22 | 0.12 | 0.30 | 0.18 | 0.10 | 0.19 | 0.05 |
| 0.50 | 0.72 | 0.16 | 0.13 | 0.08 | 0.19 | 0.14 | 0.13 | 0.13 | 0.04 |
| 0.55 | 0.75 | 0.29 | 0.15 | 0.14 | 0.14 | 0.19 | 0.24 | 0.19 | 0.05 |
| 0.60 | 0.79 | 0.55 | 0.36 | 0.39 | 0.16 | 0.28 | 0.33 | 0.29 | 0.08 |
| 0.65 | 0.82 | 0.75 | 0.66 | 0.71 | 0.25 | 0.37 | 0.39 | 0.38 | 0.15 |
| 0.70 | 0.81 | 0.84 | 0.83 | 0.85 | 0.39 | 0.45 | 0.46 | 0.41 | 0.25 |
| 0.75 | 0.76 | 0.83 | 0.87 | 0.88 | 0.53 | 0.53 | 0.53 | 0.31 | 0.41 |

| Pair | Mean ELF where the density is least |
| --- | --- |
| As–O | 0.69 |
| Au–O | 0.21 |
| Tl–O | 0.13 |
| Ag–O | 0.08 |
| Tl–Ag | 0.16 |
| Au–Au | 0.13 |
| Ag–Au | 0.10 |
| Tl–Tl | 0.13 |
| Ag–Ag | 0.04 |

Its maxima above 0.6 that lie over 0.45 Å from every nucleus mark bonding pairs, lone pairs, or the closed outer shell of an anion or a cation. One this close to a heavy atom can lie inside its core. In a void with almost no density the function is unreliable. Those over 0.5 Å beyond the nearest atom's covalent radius aren't listed. This is the highest beside each site.

| Nearest site | ELF | Fractional position | Distance (Å) | Next nearest | Its distance (Å) |
| --- | --- | --- | --- | --- | --- |
| O4 | 0.90 | 0.593 0.352 0.338 | 0.63 | As3 | 2.12 |
| O6 | 0.90 | 0.685 0.685 0.325 | 0.63 | As1 | 2.07 |
| O10 | 0.90 | 0.352 0.333 0.338 | 0.56 | As2 | 1.97 |
| O9 | 0.90 | 0.926 0.685 0.350 | 0.63 | As2 | 2.11 |
| O2 | 0.89 | 0.426 0.426 0.850 | 0.59 | As1 | 2.07 |
| O11 | 0.89 | 0.093 0.093 0.850 | 0.58 | As3 | 2.08 |
| O3 | 0.89 | 0.611 0.056 0.612 | 0.61 | As1 | 2.09 |
| O12 | 0.89 | 0.019 0.019 0.350 | 0.67 | As3 | 2.17 |
| O1 | 0.89 | 0.074 0.556 0.850 | 0.60 | As2 | 2.05 |
| O5 | 0.89 | 0.778 0.241 0.150 | 0.64 | As3 | 2.07 |
| O7 | 0.89 | 0.130 0.574 0.150 | 0.61 | As3 | 2.09 |
| O8 | 0.89 | 0.759 0.759 0.850 | 0.61 | As2 | 2.16 |
| Au2 | 0.65 | 0.685 0.704 0.462 | 0.52 | O6 | 1.72 |
| Au1 | 0.65 | 0.278 0.741 0.475 | 0.49 | O4 | 1.75 |
| Ag1 | 0.63 | 0.204 0.315 0.912 | 0.52 | O1 | 1.86 |
| Ag2 | 0.62 | 0.093 0.093 0.512 | 0.52 | O12 | 2.07 |

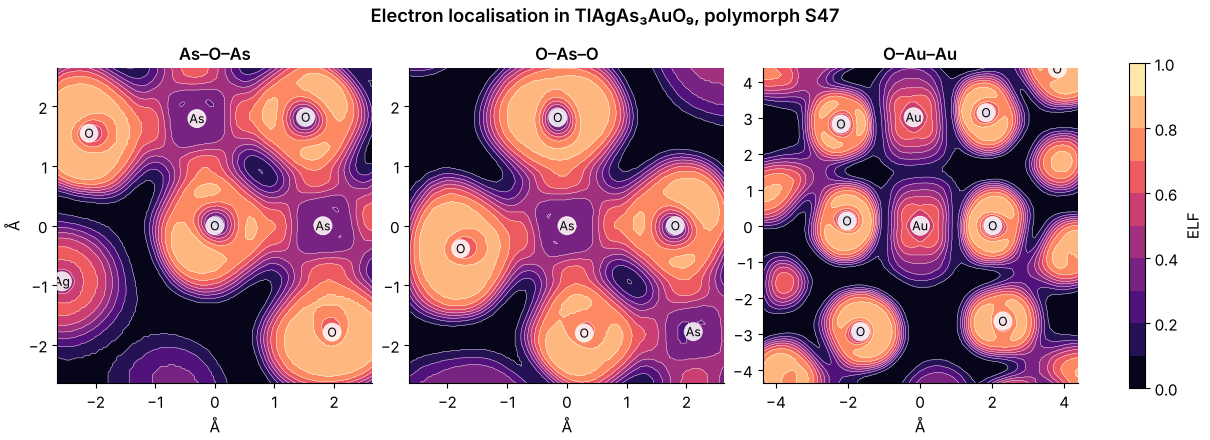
The electron localisation function of the valence electrons in planes through As–O–As, O–As–O and O–Au–Au. Atoms within 0.35 Å of a plane are labelled, and values inside their cores mean nothing. Any specks or ragged edges where the density is low are numerical noise.

VASP averages an electron's electrostatic energy in the smooth density over a small sphere round each nucleus. Between atoms of one element, a lower energy tends to bind the core electrons more tightly. It isn't a core level, which also feels exchange and correlation, and the true shape of the atom's own shells inside its sphere. So calculated core levels can split by more or less. These are VASP's values in eV, with the atoms in order of atomic number.

```
 average (electrostatic) potential at core
       1-120.8184       2-120.7684       3-120.6354       4-121.4272       5-120.8544
       6-121.3359       7-120.7637       8-120.8307       9-120.4966      10-120.6354
      11-120.8184      12-121.3245      13-120.8544      14-120.7769      15-121.4272
      16-120.4966      17-120.7637      18-120.7082      19-120.6354      20-121.3245
      21-120.8184      22-120.7637      23-120.4966      24-120.8307      25-121.4272
      26-121.3359      27-120.8544      28-120.8184      29-120.6354      30-120.7684
      31-120.4966      32-120.7082      33-120.7637      34-120.8544      35-121.4272
      36-120.7769      37 -40.0559      38 -40.0559      39 -39.9461      40 -39.9461
      41 -39.9556      42 -39.9556      43 -39.9461      44 -39.9461      45 -40.0559
      46 -40.0559      47 -39.9556      48 -39.9556      49 -94.6661      50 -93.7432
      51 -94.6661      52 -93.7432      53 -95.0924      54 -95.0924      55 -94.7698
      56 -94.7698      57 -54.6392      58 -54.6717      59 -54.6392      60 -54.6717
```

| Site | Energy at the core (eV) | Below the element's mean (eV) | Madelung potential of the Bader charges (V) | Of the nominal charges (V) |
| --- | --- | --- | --- | --- |
| Tl1 | -54.639 | -0.02 | -8.15 | -12.95 |
| Tl2 | -54.672 | +0.02 | -7.99 | -12.51 |
| Ag1 | -94.666 | +0.46 | -6.73 | -12.40 |
| Ag2 | -93.743 | -0.46 | -8.88 | -12.83 |
| As1 | -40.056 | +0.07 | -30.37 | -52.43 |
| As2 | -39.946 | -0.04 | -30.57 | -52.40 |
| As3 | -39.956 | -0.03 | -30.34 | -52.08 |
| Au1 | -95.092 | +0.16 | -7.34 | -12.85 |
| Au2 | -94.770 | -0.16 | -8.22 | -13.75 |
| O1 | -120.818 | -0.06 | +16.71 | +28.70 |
| O2 | -120.768 | -0.11 | +16.29 | +27.64 |
| O3 | -120.635 | -0.24 | +16.25 | +29.07 |
| O4 | -121.427 | +0.55 | +15.11 | +28.29 |
| O5 | -120.854 | -0.02 | +16.49 | +27.82 |
| O6 | -121.336 | +0.46 | +15.36 | +28.64 |
| O7 | -120.764 | -0.11 | +16.40 | +27.79 |
| O8 | -120.831 | -0.04 | +16.52 | +27.92 |
| O9 | -120.497 | -0.38 | +16.14 | +29.18 |
| O10 | -121.325 | +0.45 | +14.96 | +27.92 |
| O11 | -120.777 | -0.10 | +17.09 | +29.36 |
| O12 | -120.708 | -0.17 | +16.45 | +29.28 |

The Madelung potentials are Ewald sums over point charges at the other nuclei. A higher one binds electrons more tightly, but it leaves out the atom's own charge and the shapes of its neighbours, so it need not follow small shifts. Their energy, E = ½ Σ qV, is -14.85 eV per atom with the Bader charges and -44.52 with the nominal ones.

## Thermal expansion and heat capacity of polymorph S47

The phonons here are calculated in the learned interatomic potential that was used for the structure search.

A harmonic crystal doesn't expand. A real one does because its frequencies change with strain, so that straining it can lower the phonons' free energy at the cost of some elastic energy. Two routes are taken. The first expands to first order about the static structure, which gives every direction. The second finds the least of the free energy over several volumes, which also gives the bulk modulus against temperature, but it keeps the static shape of the cell at each volume. Neither includes the change of frequency that the phonons' own amplitudes bring.

### Polymorph S47

The structure (C2/m, 60 atoms) was taken from DFT and relaxed again in the learned potential, since phonons need a structure at rest in the forces that are used. Its volume went from 13.309 to 13.158 Å³ per atom, a change of −1.1%, and the furthest that an atom moved within the cell was 0.078 Å. The conventional cell is then a = 14.504, b = 8.378 and c = 13.005 Å, with α = 90.0°, β = 92.4° and γ = 90.0°.

The force constants come from moving each of the 60 atoms of the primitive cell by ±0.02 Å along three axes, in a supercell of 3240 atoms whose shortest repeat is 36.5 Å. On a mesh of 8×8×4 wave vectors, which avoids Γ, the frequencies reach 25.86 THz and average 12.02 THz. As interpolated, the lowest is imaginary, at 0.06i THz, and the 0.00% of the modes that are imaginary or under 0.1 THz are left out of every sum.

The softest interpolated modes were calculated again in supercells that hold their wave vectors, which are given in the conventional cell's reciprocal axes.

| q | Atoms in the supercell | Lowest mode as interpolated (THz) | Calculated directly (THz) |
| --- | --- | --- | --- |
| (0, 0, −1/6) | 360 | 0.14i | 0.12 |

The mesh's modes are spread as follows, per atom of the crystal. Each mode is divided among the elements by their shares of its kinetic energy.

| Frequency (THz) | All | O | As | Ag | Au | Tl |
| --- | --- | --- | --- | --- | --- | --- |
| 0.00 to 0.86 | 0.0129 | 0.0019 | 0.0029 | 0.0016 | 0.0025 | 0.0040 |
| 0.86 to 1.72 | 0.1861 | 0.0064 | 0.0102 | 0.0584 | 0.0163 | 0.0947 |
| 1.72 to 2.59 | 0.2418 | 0.0091 | 0.0130 | 0.0816 | 0.0781 | 0.0600 |
| 2.59 to 3.45 | 0.1868 | 0.0189 | 0.0299 | 0.0484 | 0.0567 | 0.0330 |
| 3.45 to 4.31 | 0.0811 | 0.0201 | 0.0379 | 0.0046 | 0.0153 | 0.0032 |
| 4.31 to 5.17 | 0.0827 | 0.0257 | 0.0459 | 0.0021 | 0.0064 | 0.0025 |
| 5.17 to 6.04 | 0.0737 | 0.0221 | 0.0425 | 0.0011 | 0.0071 | 0.0009 |
| 6.04 to 6.90 | 0.0853 | 0.0214 | 0.0556 | 0.0003 | 0.0076 | 0.0004 |
| 6.90 to 7.76 | 0.0448 | 0.0153 | 0.0264 | 0.0002 | 0.0027 | 0.0002 |
| 7.76 to 8.62 | 0.1319 | 0.1067 | 0.0234 | 0.0005 | 0.0012 | 0.0001 |
| 8.62 to 9.48 | 0.1358 | 0.1073 | 0.0268 | 0.0003 | 0.0013 | 0.0002 |
| 9.48 to 10.35 | 0.1243 | 0.0955 | 0.0275 | 0.0003 | 0.0008 | 0.0002 |
| 10.35 to 11.21 | 0.1280 | 0.0914 | 0.0357 | 0.0002 | 0.0007 | 0.0001 |
| 11.21 to 12.07 | 0.0777 | 0.0396 | 0.0377 | 0.0001 | 0.0003 | 0.0000 |
| 12.07 to 12.93 | 0.0728 | 0.0329 | 0.0395 | 0.0000 | 0.0003 | 0.0000 |
| 12.93 to 13.80 | 0.0668 | 0.0405 | 0.0259 | 0.0000 | 0.0004 | 0.0000 |
| 13.80 to 14.66 | 0.0413 | 0.0302 | 0.0107 | 0.0000 | 0.0004 | 0.0000 |
| 14.66 to 15.52 | 0.0333 | 0.0257 | 0.0073 | 0.0000 | 0.0003 | 0.0000 |
| 15.52 to 16.38 | 0.0918 | 0.0882 | 0.0035 | 0.0000 | 0.0001 | 0.0000 |
| 16.38 to 17.24 | 0.0897 | 0.0818 | 0.0078 | 0.0000 | 0.0001 | 0.0000 |
| 17.24 to 18.11 | 0.1603 | 0.1410 | 0.0190 | 0.0000 | 0.0003 | 0.0000 |
| 18.11 to 18.97 | 0.1384 | 0.1190 | 0.0192 | 0.0000 | 0.0002 | 0.0000 |
| 18.97 to 19.83 | 0.0846 | 0.0732 | 0.0114 | 0.0000 | 0.0000 | 0.0000 |
| 19.83 to 20.69 | 0.1180 | 0.1073 | 0.0106 | 0.0000 | 0.0000 | 0.0000 |
| 20.69 to 21.55 | 0.0777 | 0.0673 | 0.0104 | 0.0000 | 0.0000 | 0.0000 |
| 21.55 to 22.42 | 0.1238 | 0.1112 | 0.0125 | 0.0000 | 0.0000 | 0.0000 |
| 22.42 to 23.28 | 0.1630 | 0.1585 | 0.0043 | 0.0001 | 0.0000 | 0.0000 |
| 23.28 to 24.14 | 0.0786 | 0.0769 | 0.0013 | 0.0000 | 0.0005 | 0.0000 |
| 24.14 to 25.00 | 0.0654 | 0.0637 | 0.0012 | 0.0000 | 0.0005 | 0.0000 |
| 25.00 to 25.87 | 0.0013 | 0.0011 | 0.0002 | 0.0000 | 0.0000 | 0.0000 |

#### Heat capacity and entropy

With x = hν/kT, a mode adds k·x²eˣ/(eˣ − 1)² to the heat capacity, k[x/(eˣ − 1) − ln(1 − e⁻ˣ)] to the entropy, and hν/2 + kT ln(1 − e⁻ˣ) to the free energy. These are averaged over the mesh, and given per atom. The mean square frequency is 200.89 THz², which corresponds to a Debye temperature of (h/k)·√(5⟨ν²⟩/3) = 878 K.

| T (K) | Free energy (meV) | Energy (meV) | Entropy (k) | Cv (k) | Cv (J/(g K)) |
| --- | --- | --- | --- | --- | --- |
| 0 | 74.56 | 74.56 | 0.0000 | 0.0000 | 0.0000 |
| 30 | 74.46 | 74.82 | 0.1373 | 0.2846 | 0.0404 |
| 40 | 74.30 | 75.12 | 0.2368 | 0.4097 | 0.0582 |
| 50 | 74.05 | 75.52 | 0.3399 | 0.5157 | 0.0733 |
| 75 | 73.04 | 76.87 | 0.5926 | 0.7396 | 0.1051 |
| 100 | 71.51 | 78.69 | 0.8333 | 0.9417 | 0.1338 |
| 125 | 69.46 | 80.93 | 1.0643 | 1.1340 | 0.1611 |
| 150 | 66.93 | 83.57 | 1.2874 | 1.3179 | 0.1872 |
| 200 | 60.45 | 89.98 | 1.7136 | 1.6520 | 0.2347 |
| 250 | 52.20 | 97.72 | 2.1129 | 1.9275 | 0.2738 |
| 300 | 42.28 | 106.51 | 2.4843 | 2.1432 | 0.3044 |
| 350 | 30.83 | 116.11 | 2.8276 | 2.3083 | 0.3279 |
| 400 | 17.96 | 126.34 | 3.1445 | 2.4345 | 0.3458 |
| 450 | 3.77 | 137.05 | 3.4371 | 2.5315 | 0.3596 |
| 500 | −11.63 | 148.13 | 3.7078 | 2.6069 | 0.3703 |
| 600 | −45.72 | 171.09 | 4.1933 | 2.7137 | 0.3855 |
| 700 | −83.72 | 194.79 | 4.6172 | 2.7833 | 0.3954 |
| 800 | −125.16 | 218.99 | 4.9922 | 2.8308 | 0.4021 |
| 900 | −169.65 | 243.54 | 5.3276 | 2.8644 | 0.4069 |
| 1000 | −216.89 | 268.33 | 5.6308 | 2.8891 | 0.4104 |

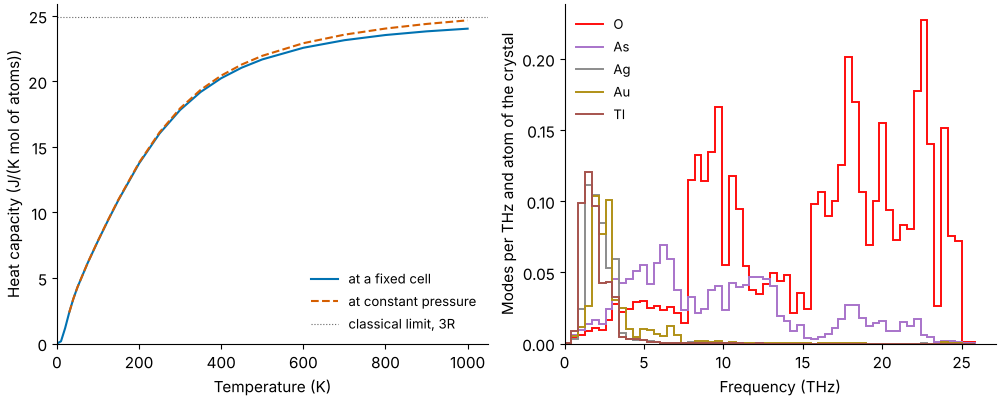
The lattice's heat capacity in S47 (left), and the density of the phonons from which it comes, divided among the elements by their shares of each mode's kinetic energy (right).

#### Stiffness

The cell was strained by ±0.6% in each of the six Voigt directions, with shears as engineering strains, and its atoms were relaxed each time. x, y and z are the Cartesian axes in which the conventional cell's unit vectors are a = (1.000, 0.000, 0.000), b = (0.000, 1.000, 0.000), c = (−0.042, 0.000, 0.999). Stresses are in GPa, and positive in tension.

| Strain | xx | yy | zz | yz | xz | xy | Energy (meV/atom) | Largest shift (Å) |
| --- | --- | --- | --- | --- | --- | --- | --- | --- |
| +xx | 1.361 | 0.519 | 0.195 | 0.000 | 0.004 | 0.000 | 0.336 | 0.012 |
| −xx | −1.398 | −0.539 | −0.207 | 0.000 | −0.005 | 0.000 | 0.343 | 0.011 |
| +yy | 0.521 | 1.314 | 0.126 | 0.000 | −0.002 | 0.000 | 0.324 | 0.014 |
| −yy | −0.538 | −1.345 | −0.131 | 0.000 | 0.006 | 0.000 | 0.330 | 0.013 |
| +zz | 0.187 | 0.120 | 0.540 | 0.000 | −0.008 | 0.000 | 0.135 | 0.024 |
| −zz | −0.214 | −0.137 | −0.596 | 0.000 | 0.006 | 0.000 | 0.144 | 0.023 |
| +yz | 0.001 | 0.000 | 0.004 | 0.039 | 0.001 | −0.013 | 0.009 | 0.029 |
| −yz | 0.001 | 0.000 | 0.004 | −0.039 | 0.001 | 0.013 | 0.009 | 0.029 |
| +xz | 0.002 | −0.005 | −0.014 | 0.000 | 0.067 | 0.000 | 0.016 | 0.017 |
| −xz | −0.007 | 0.004 | 0.001 | 0.000 | −0.067 | 0.000 | 0.016 | 0.017 |
| +xy | −0.001 | −0.001 | 0.001 | −0.013 | 0.001 | 0.411 | 0.101 | 0.008 |
| −xy | −0.001 | −0.001 | 0.001 | 0.013 | 0.001 | −0.411 | 0.101 | 0.008 |

Each column of the stiffness is the difference between two such stresses over 0.012. So C₁₁ = (1.361 − (−1.398))/0.012 = 229.9 GPa. Making the matrix symmetric and giving it the relaxed structure's symmetry changes no entry by more than 0.1 GPa.

| C (GPa) | xx | yy | zz | yz | xz | xy |
| --- | --- | --- | --- | --- | --- | --- |
| xx | 229.9 | 88.2 | 33.5 | 0.0 | 0.8 | 0.0 |
| yy | 88.2 | 221.6 | 21.4 | 0.0 | −0.7 | 0.0 |
| zz | 33.5 | 21.4 | 94.7 | 0.0 | −1.3 | 0.0 |
| yz | 0.0 | 0.0 | 0.0 | 6.5 | 0.0 | −2.2 |
| xz | 0.8 | −0.7 | −1.3 | 0.0 | 11.2 | 0.0 |
| xy | 0.0 | 0.0 | 0.0 | −2.2 | 0.0 | 68.5 |

Its least eigenvalue is 6.4 GPa, so it resists every strain. Its inverse is the compliance S, and one over the sum of S's upper left nine entries is the static bulk modulus under even pressure, 71.3 GPa.

#### Grüneisen parameters

The force constants were calculated again in each of the twelve strained cells. A mode with eigenvector e and angular frequency ω then has γᵢ = −⟨e|∂D/∂εᵢ|e⟩/(2ω²) = −∂ln ω/∂εᵢ, where D is the dynamical matrix, and its volume parameter is the mean of γ along x, y and z. The optical modes at Γ are these. Each tensor is given the relaxed structure's symmetry, since a supercell can have less. Modes within 0.005 THz share their mean. No separate long-range electric term is added to the phonons, so the splitting of longitudinal from transverse optical modes is missing at Γ and rough near it.

| Mode | THz | Mostly | γ xx | γ yy | γ zz | γ volume |
| --- | --- | --- | --- | --- | --- | --- |
| 4 | 0.71 | Tl 51% | −1.73 | −0.53 | −5.17 | −2.47 |
| 5 | 0.85 | As 46% | 5.06 | 1.58 | 10.02 | 5.55 |
| 6 | 1.21 | Tl 52% | 6.41 | −0.76 | 5.07 | 3.57 |
| 7 | 1.24 | Tl 84% | −0.53 | 1.46 | 0.02 | 0.32 |
| 8 | 1.29 | Tl 88% | 0.08 | 1.97 | 1.92 | 1.32 |
| 9 | 1.37 | Ag 81% | 7.51 | −2.68 | −0.12 | 1.57 |
| 10 | 1.40 | Tl 48% | 7.26 | −1.07 | 3.71 | 3.30 |
| 11 | 1.52 | Tl 81% | 3.06 | 0.97 | 4.66 | 2.89 |
| 12 | 1.63 | Ag 84% | 1.99 | 0.17 | 0.03 | 0.73 |
| 13 | 1.65 | Ag 48% | 1.05 | −0.74 | −0.06 | 0.08 |
| 14 | 1.77 | Tl 61% | 3.02 | 1.72 | 2.60 | 2.45 |
| 15 | 1.85 | Tl 79% | 1.60 | 1.06 | 2.87 | 1.84 |
| 16 | 1.89 | Ag 49% | 1.22 | 0.94 | −0.06 | 0.70 |
| 17 | 1.90 | Ag 54% | 0.70 | 1.02 | 0.70 | 0.81 |
| 18 | 1.97 | Au 72% | 1.58 | 1.76 | 1.64 | 1.66 |
| 19 | 1.98 | Tl 46% | 1.58 | 1.76 | 1.64 | 1.66 |
| 20 | 2.07 | Au 93% | 0.16 | 0.12 | 0.15 | 0.14 |
| 21 | 2.12 | Ag 64% | 0.74 | 0.27 | 0.78 | 0.60 |
| 22 | 2.39 | Tl 60% | 1.87 | 0.93 | 1.48 | 1.43 |
| 23 | 2.43 | Au 42% | 2.03 | 1.19 | 1.67 | 1.63 |
| 24 | 2.44 | Ag 82% | 2.11 | 1.58 | 2.36 | 2.02 |
| 25 | 2.46 | Au 93% | 1.73 | 0.82 | 0.08 | 0.88 |
| 26 | 2.47 | Ag 40% | 0.36 | −0.02 | 1.55 | 0.63 |
| 27 | 2.66 | Au 83% | 1.70 | 0.91 | 0.22 | 0.94 |
| 28 | 2.69 | Au 85% | 2.56 | 2.13 | 0.62 | 1.77 |
| 29 | 2.72 | Ag 57% | 1.73 | 1.43 | 2.97 | 2.04 |
| 30 | 2.75 | Tl 58% | 1.35 | 0.97 | 2.65 | 1.66 |
| 31 | 2.91 | Au 85% | 2.11 | 1.32 | 0.44 | 1.29 |
| 32 | 2.95 | Ag 35% | 2.23 | 1.52 | 3.70 | 2.49 |
| 33 | 3.01 | As 34% | 0.33 | −0.03 | 1.18 | 0.50 |
| 34 | 3.01 | Ag 54% | 3.61 | 1.40 | 6.16 | 3.72 |
| 35 | 3.08 | Ag 73% | 2.69 | 3.60 | 4.23 | 3.50 |
| 36 | 3.12 | Tl 69% | 1.45 | 0.84 | 2.03 | 1.44 |
| 37 | 3.17 | Au 59% | 0.44 | 0.23 | 0.65 | 0.44 |
| 38 | 3.29 | Ag 90% | 3.45 | 2.67 | 3.41 | 3.17 |
| 39 | 3.41 | Au 61% | 0.56 | 0.48 | 0.88 | 0.64 |
| 40 | 3.71 | Au 52% | 0.62 | 0.43 | 1.74 | 0.93 |
| 41 | 4.48 | As 60% | 0.60 | 0.24 | 0.45 | 0.43 |
| 42 | 4.66 | As 58% | 0.65 | 0.43 | 0.44 | 0.51 |
| 43 | 4.78 | As 45% | 1.60 | 1.03 | 1.05 | 1.23 |
| 44 | 4.91 | As 44% | 0.74 | 0.63 | 0.96 | 0.78 |
| 45 | 4.97 | As 86% | 0.05 | 0.16 | 0.27 | 0.16 |
| 46 | 4.99 | As 85% | 0.09 | 0.18 | 0.29 | 0.19 |
| 47 | 5.09 | As 86% | 0.00 | −0.11 | 0.00 | −0.03 |
| 48 | 5.13 | As 74% | 0.32 | 0.32 | 0.40 | 0.34 |
| 49 | 5.13 | As 66% | 0.32 | 0.32 | 0.40 | 0.34 |
| 50 | 5.58 | As 61% | 0.43 | 0.24 | 0.28 | 0.32 |
| 51 | 5.85 | O 35% | 0.30 | 0.51 | 0.34 | 0.38 |
| 52 | 6.31 | As 41% | 0.61 | 0.32 | 0.14 | 0.36 |
| 53 | 6.42 | As 94% | 0.39 | 0.47 | 0.26 | 0.38 |
| 54 | 6.43 | As 47% | 0.39 | 0.47 | 0.26 | 0.38 |
| 55 | 6.43 | As 93% | 0.39 | 0.47 | 0.26 | 0.38 |
| 56 | 6.59 | As 44% | 0.36 | 0.57 | 0.46 | 0.47 |
| 57 | 7.41 | As 50% | 0.23 | 1.76 | 0.37 | 0.79 |
| 58 | 7.43 | O 61% | 0.19 | 1.76 | −0.06 | 0.63 |
| 59 | 7.49 | As 52% | 0.13 | 1.73 | 0.33 | 0.73 |
| 60 | 7.51 | O 51% | 1.81 | 0.11 | 0.29 | 0.74 |
| 61 | 7.52 | O 50% | 1.75 | 0.08 | 0.31 | 0.71 |
| 62 | 7.69 | O 55% | 1.77 | 0.22 | 0.20 | 0.73 |
| 63 | 7.71 | O 54% | 1.76 | 0.21 | 0.21 | 0.73 |
| 64 | 7.81 | O 66% | 0.08 | 1.39 | 0.11 | 0.53 |
| 65 | 7.94 | O 92% | 0.92 | 0.88 | 0.14 | 0.65 |
| 66 | 8.01 | O 78% | 0.77 | 0.92 | 0.17 | 0.62 |
| 67 | 8.28 | O 97% | 1.02 | 1.11 | −0.12 | 0.67 |
| 68 | 8.29 | O 95% | 1.50 | 0.77 | 0.24 | 0.83 |
| 69 | 8.31 | O 94% | 1.55 | 0.84 | 0.30 | 0.90 |
| 70 | 8.58 | O 91% | 0.94 | 0.98 | 0.03 | 0.65 |
| 71 | 8.82 | O 94% | 0.92 | 1.03 | 0.23 | 0.73 |
| 72 | 8.86 | O 88% | 0.94 | 1.04 | 0.20 | 0.73 |
| 73 | 9.15 | O 83% | 1.48 | 0.71 | 0.08 | 0.76 |
| 74 | 9.15 | O 83% | 1.48 | 0.71 | 0.08 | 0.76 |
| 75 | 9.36 | O 78% | 0.84 | 1.32 | 0.14 | 0.77 |
| 76 | 9.39 | O 87% | 0.83 | 1.28 | 0.16 | 0.76 |
| 77 | 9.61 | O 89% | 0.80 | 1.17 | 0.20 | 0.73 |
| 78 | 9.65 | O 82% | 1.17 | 0.96 | 0.09 | 0.74 |
| 79 | 9.71 | O 94% | 0.88 | 1.11 | 0.28 | 0.76 |
| 80 | 9.76 | O 82% | 1.17 | 0.61 | 0.21 | 0.66 |
| 81 | 9.77 | O 83% | 1.20 | 0.58 | 0.17 | 0.65 |
| 82 | 9.79 | O 88% | 0.69 | 1.21 | 0.23 | 0.71 |
| 83 | 10.69 | As 52% | 1.45 | 1.13 | 0.20 | 0.93 |
| 84 | 10.80 | As 54% | 1.24 | 0.96 | 0.23 | 0.81 |
| 85 | 11.05 | O 53% | 1.21 | 1.21 | 0.17 | 0.86 |
| 86 | 11.05 | O 60% | 1.21 | 1.21 | 0.17 | 0.86 |
| 87 | 11.27 | O 85% | 1.31 | 1.34 | 0.09 | 0.91 |
| 88 | 11.32 | O 72% | 0.77 | 0.52 | 0.15 | 0.48 |
| 89 | 11.32 | O 74% | 0.77 | 0.52 | 0.15 | 0.48 |
| 90 | 11.35 | O 90% | 1.18 | 1.19 | 0.09 | 0.82 |
| 91 | 11.58 | O 64% | 0.71 | 0.89 | 0.10 | 0.57 |
| 92 | 11.59 | O 70% | 0.69 | 0.76 | 0.15 | 0.54 |
| 93 | 11.63 | O 63% | 0.69 | 0.79 | 0.10 | 0.53 |
| 94 | 11.63 | O 64% | 0.69 | 0.79 | 0.10 | 0.53 |
| 95 | 11.79 | O 67% | 0.95 | 0.75 | 0.18 | 0.63 |
| 96 | 11.88 | O 66% | 0.79 | 0.82 | 0.14 | 0.58 |
| 97 | 12.17 | O 64% | 1.03 | 0.81 | 0.18 | 0.67 |
| 98 | 12.20 | O 60% | 1.00 | 0.75 | 0.19 | 0.64 |
| 99 | 12.29 | As 51% | 0.85 | 0.96 | 0.20 | 0.67 |
| 100 | 12.39 | O 53% | 0.84 | 0.86 | 0.23 | 0.64 |
| 101 | 12.46 | As 79% | 0.82 | 1.06 | 0.18 | 0.68 |
| 102 | 12.46 | As 87% | 0.82 | 1.06 | 0.18 | 0.68 |
| 103 | 12.65 | As 77% | 1.09 | 0.71 | 0.25 | 0.69 |
| 104 | 12.69 | As 75% | 0.99 | 0.80 | 0.28 | 0.69 |
| 105 | 13.91 | O 83% | 0.93 | 0.83 | 0.07 | 0.61 |
| 106 | 13.93 | O 84% | 0.91 | 0.81 | 0.12 | 0.62 |
| 107 | 15.11 | O 74% | 0.93 | 0.70 | 0.27 | 0.64 |
| 108 | 15.28 | O 70% | 0.82 | 0.70 | 0.27 | 0.60 |
| 109 | 15.36 | O 97% | 1.82 | 1.60 | 0.01 | 1.14 |
| 110 | 15.37 | O 98% | 1.82 | 1.64 | 0.03 | 1.16 |
| 111 | 15.41 | O 98% | 1.59 | 1.65 | 0.20 | 1.15 |
| 112 | 15.65 | O 98% | 1.51 | 1.60 | 0.22 | 1.11 |
| 113 | 16.02 | O 95% | 1.70 | 1.11 | 0.15 | 0.99 |
| 114 | 16.04 | O 95% | 1.69 | 1.11 | 0.17 | 0.99 |
| 115 | 16.35 | O 97% | 1.41 | 1.60 | 0.19 | 1.06 |
| 116 | 16.41 | O 96% | 1.35 | 1.70 | 0.21 | 1.08 |
| 117 | 16.74 | O 88% | 0.96 | 1.82 | 0.17 | 0.98 |
| 118 | 16.78 | O 90% | 1.02 | 1.62 | 0.16 | 0.94 |
| 119 | 17.10 | O 86% | 1.63 | 1.00 | 0.32 | 0.98 |
| 120 | 17.22 | O 86% | 1.45 | 1.17 | 0.29 | 0.97 |
| 121 | 17.44 | O 86% | 1.30 | 1.75 | 0.47 | 1.17 |
| 122 | 17.49 | O 87% | 1.25 | 1.59 | 0.29 | 1.04 |
| 123 | 17.52 | O 89% | 1.90 | 1.08 | 0.05 | 1.01 |
| 124 | 17.66 | O 88% | 1.73 | 1.18 | 0.14 | 1.02 |
| 125 | 17.68 | O 87% | 0.87 | 1.54 | 0.16 | 0.86 |
| 126 | 17.76 | O 88% | 1.78 | 0.81 | 0.24 | 0.94 |
| 127 | 17.85 | O 88% | 1.52 | 0.86 | 0.18 | 0.85 |
| 128 | 17.87 | O 86% | 0.88 | 1.53 | 0.23 | 0.88 |
| 129 | 18.07 | O 83% | 1.04 | 1.66 | 0.08 | 0.93 |
| 130 | 18.12 | O 81% | 1.15 | 1.42 | 0.15 | 0.91 |
| 131 | 18.16 | O 82% | 1.32 | 1.01 | 0.27 | 0.87 |
| 132 | 18.22 | O 89% | 1.08 | 1.32 | 0.26 | 0.89 |
| 133 | 18.35 | O 88% | 0.94 | 1.44 | 0.05 | 0.81 |
| 134 | 18.42 | O 79% | 1.06 | 1.32 | 0.20 | 0.86 |
| 135 | 18.61 | O 80% | 0.89 | 1.17 | 0.24 | 0.76 |
| 136 | 18.73 | O 87% | 1.48 | 1.06 | 0.30 | 0.95 |
| 137 | 18.77 | O 82% | 1.18 | 0.91 | 0.18 | 0.76 |
| 138 | 18.87 | O 88% | 1.53 | 0.94 | 0.29 | 0.92 |
| 139 | 19.17 | O 82% | 1.10 | 1.01 | 0.10 | 0.74 |
| 140 | 19.34 | O 93% | 1.29 | 1.05 | 0.05 | 0.80 |
| 141 | 19.38 | O 96% | 1.07 | 1.31 | 0.05 | 0.81 |
| 142 | 19.50 | O 99% | 1.43 | 1.04 | 0.12 | 0.87 |
| 143 | 19.60 | O 90% | 1.45 | 0.80 | 0.08 | 0.78 |
| 144 | 19.63 | O 99% | 1.02 | 1.48 | 0.03 | 0.84 |
| 145 | 19.79 | O 97% | 0.84 | 1.30 | 0.04 | 0.72 |
| 146 | 19.81 | O 91% | 1.23 | 0.99 | 0.05 | 0.75 |
| 147 | 19.87 | O 97% | 0.89 | 1.35 | 0.05 | 0.76 |
| 148 | 19.98 | O 89% | 1.12 | 1.00 | 0.05 | 0.72 |
| 149 | 20.60 | O 67% | 0.87 | 0.93 | −0.03 | 0.59 |
| 150 | 20.74 | O 96% | 1.41 | 1.36 | 0.03 | 0.93 |
| 151 | 20.79 | O 96% | 1.39 | 1.41 | 0.05 | 0.95 |
| 152 | 21.38 | O 90% | 0.94 | 1.24 | 0.13 | 0.77 |
| 153 | 21.54 | O 89% | 0.96 | 1.14 | 0.13 | 0.74 |
| 154 | 21.58 | O 87% | 1.30 | 0.85 | 0.07 | 0.74 |
| 155 | 21.79 | O 87% | 1.16 | 0.84 | 0.13 | 0.71 |
| 156 | 21.86 | O 89% | 1.28 | 0.80 | 0.04 | 0.70 |
| 157 | 21.88 | O 88% | 1.01 | 1.01 | 0.12 | 0.71 |
| 158 | 21.89 | O 88% | 1.01 | 1.01 | 0.12 | 0.71 |
| 159 | 22.06 | O 89% | 0.91 | 1.12 | 0.08 | 0.70 |
| 160 | 22.13 | O 98% | 1.17 | 1.08 | 0.16 | 0.80 |
| 161 | 22.16 | O 96% | 1.20 | 1.14 | 0.18 | 0.84 |
| 162 | 22.56 | O 97% | 0.58 | 0.63 | 0.20 | 0.47 |
| 163 | 22.62 | O 98% | 0.57 | 0.61 | 0.26 | 0.48 |
| 164 | 22.65 | O 99% | 0.51 | 0.44 | 0.22 | 0.39 |
| 165 | 22.66 | O 99% | 0.51 | 0.45 | 0.20 | 0.39 |
| 166 | 22.80 | O 98% | 0.54 | 0.34 | 0.20 | 0.36 |
| 167 | 22.81 | O 98% | 0.46 | 0.36 | 0.17 | 0.33 |
| 168 | 23.11 | O 98% | 0.51 | 0.44 | 0.18 | 0.38 |
| 169 | 23.12 | O 98% | 0.49 | 0.45 | 0.18 | 0.37 |
| 170 | 23.13 | O 85% | 0.70 | 0.65 | 0.30 | 0.55 |
| 171 | 23.23 | O 97% | 0.47 | 0.41 | 0.16 | 0.35 |
| 172 | 23.24 | O 96% | 0.47 | 0.41 | 0.16 | 0.35 |
| 173 | 23.75 | O 99% | 0.28 | 0.06 | 0.53 | 0.29 |
| 174 | 23.88 | O 97% | 0.25 | 0.25 | 0.52 | 0.34 |
| 175 | 23.99 | O 98% | 0.29 | 0.10 | 0.53 | 0.30 |
| 176 | 24.04 | O 98% | 0.23 | 0.16 | 0.54 | 0.31 |
| 177 | 24.24 | O 99% | 0.23 | 0.35 | 0.51 | 0.36 |
| 178 | 24.52 | O 95% | 0.33 | 0.35 | 0.50 | 0.39 |
| 179 | 24.74 | O 98% | 0.24 | 0.32 | 0.56 | 0.37 |
| 180 | 24.93 | O 90% | 0.47 | 0.50 | 0.48 | 0.48 |

Over the whole mesh, with the branches numbered by frequency at each wave vector:

| Branch | Range (THz) | Mean γ | Its standard deviation | Heat capacity at 300 K (k) | Mostly |
| --- | --- | --- | --- | --- | --- |
| 1 | 0.06i to 1.10 | 0.45 | 1.53 | 0.991 | Tl 43% |
| 2 | 0.37 to 1.15 | 1.43 | 1.04 | 0.998 | Tl 64% |
| 3 | 0.51 to 1.21 | 1.26 | 0.81 | 0.997 | Tl 73% |
| 4 | 0.73 to 1.26 | 2.04 | 1.02 | 0.997 | Tl 58% |
| 5 | 0.93 to 1.36 | 1.67 | 0.79 | 0.997 | Tl 47% |
| 6 | 1.22 to 1.45 | 1.61 | 0.54 | 0.996 | Ag 50% |
| 7 | 1.25 to 1.51 | 1.12 | 0.66 | 0.996 | Tl 54% |
| 8 | 1.30 to 1.56 | 1.27 | 0.58 | 0.995 | Tl 51% |
| 9 | 1.37 to 1.64 | 1.30 | 0.65 | 0.995 | Tl 53% |
| 10 | 1.42 to 1.71 | 1.37 | 0.70 | 0.995 | Ag 42% |
| 11 | 1.52 to 1.73 | 1.17 | 0.66 | 0.994 | Ag 45% |
| 12 | 1.61 to 1.76 | 1.24 | 0.64 | 0.994 | Tl 43% |
| 13 | 1.64 to 1.83 | 1.16 | 0.46 | 0.994 | Tl 39% |
| 14 | 1.70 to 1.86 | 1.27 | 0.61 | 0.993 | Tl 39% |
| 15 | 1.83 to 1.92 | 1.30 | 0.45 | 0.993 | Au 35% |
| 16 | 1.86 to 1.98 | 1.33 | 0.40 | 0.992 | Au 41% |
| 17 | 1.91 to 2.00 | 1.23 | 0.40 | 0.992 | Au 42% |
| 18 | 1.94 to 2.04 | 1.33 | 0.42 | 0.992 | Au 39% |
| 19 | 2.00 to 2.10 | 1.20 | 0.43 | 0.991 | Ag 35% |
| 20 | 2.04 to 2.16 | 1.06 | 0.44 | 0.991 | Ag 32% |
| 21 | 2.09 to 2.22 | 1.25 | 0.44 | 0.990 | Ag 42% |
| 22 | 2.20 to 2.37 | 1.27 | 0.28 | 0.989 | Tl 35% |
| 23 | 2.27 to 2.43 | 1.55 | 0.43 | 0.988 | Ag 43% |
| 24 | 2.37 to 2.46 | 1.04 | 0.36 | 0.988 | Au 68% |
| 25 | 2.38 to 2.55 | 1.50 | 0.45 | 0.987 | Au 39% |
| 26 | 2.45 to 2.58 | 1.56 | 0.45 | 0.987 | Ag 49% |
| 27 | 2.54 to 2.70 | 1.62 | 0.36 | 0.986 | Ag 41% |
| 28 | 2.60 to 2.72 | 1.95 | 0.35 | 0.985 | Au 48% |
| 29 | 2.70 to 2.84 | 1.97 | 0.27 | 0.984 | Au 59% |
| 30 | 2.74 to 2.92 | 1.79 | 0.56 | 0.983 | Au 32% |
| 31 | 2.78 to 2.95 | 1.64 | 0.41 | 0.982 | Au 48% |
| 32 | 2.88 to 3.05 | 1.95 | 0.45 | 0.982 | Au 41% |
| 33 | 2.92 to 3.12 | 2.05 | 0.69 | 0.981 | Ag 28% |
| 34 | 3.00 to 3.22 | 1.88 | 0.82 | 0.980 | Ag 29% |
| 35 | 3.03 to 3.30 | 1.74 | 0.78 | 0.979 | Ag 31% |
| 36 | 3.11 to 3.35 | 1.64 | 0.79 | 0.978 | Ag 33% |
| 37 | 3.21 to 3.44 | 1.53 | 0.71 | 0.977 | Ag 31% |
| 38 | 3.30 to 3.67 | 0.94 | 0.63 | 0.975 | As 37% |
| 39 | 3.39 to 3.83 | 0.74 | 0.48 | 0.972 | As 41% |
| 40 | 3.58 to 4.03 | 0.68 | 0.44 | 0.970 | As 41% |
| 41 | 3.70 to 4.47 | 0.46 | 0.20 | 0.967 | As 50% |
| 42 | 3.81 to 4.63 | 0.34 | 0.14 | 0.965 | As 51% |
| 43 | 4.11 to 4.81 | 0.49 | 0.24 | 0.962 | As 55% |
| 44 | 4.15 to 4.93 | 0.50 | 0.24 | 0.959 | As 57% |
| 45 | 4.42 to 5.05 | 0.54 | 0.23 | 0.954 | As 56% |
| 46 | 4.55 to 5.15 | 0.61 | 0.15 | 0.951 | As 52% |
| 47 | 4.70 to 5.25 | 0.53 | 0.16 | 0.949 | As 53% |
| 48 | 4.94 to 5.45 | 0.62 | 0.13 | 0.945 | As 55% |
| 49 | 5.11 to 5.79 | 0.64 | 0.08 | 0.942 | As 53% |
| 50 | 5.47 to 5.91 | 0.48 | 0.13 | 0.936 | As 55% |
| 51 | 5.62 to 5.96 | 0.45 | 0.12 | 0.932 | As 60% |
| 52 | 5.71 to 6.28 | 0.44 | 0.08 | 0.926 | As 65% |
| 53 | 5.76 to 6.42 | 0.51 | 0.11 | 0.922 | As 70% |
| 54 | 5.96 to 6.63 | 0.49 | 0.16 | 0.919 | As 72% |
| 55 | 6.16 to 6.70 | 0.51 | 0.12 | 0.916 | As 65% |
| 56 | 6.36 to 6.82 | 0.45 | 0.12 | 0.912 | As 61% |
| 57 | 6.45 to 7.27 | 0.52 | 0.16 | 0.907 | As 59% |
| 58 | 6.57 to 7.45 | 0.57 | 0.09 | 0.902 | As 55% |
| 59 | 6.70 to 8.03 | 0.63 | 0.07 | 0.892 | As 64% |
| 60 | 7.03 to 8.05 | 0.61 | 0.05 | 0.889 | As 61% |
| 61 | 7.57 to 8.12 | 0.70 | 0.03 | 0.876 | O 82% |
| 62 | 7.81 to 8.13 | 0.71 | 0.06 | 0.874 | O 80% |
| 63 | 7.82 to 8.30 | 0.73 | 0.05 | 0.871 | O 82% |
| 64 | 7.86 to 8.31 | 0.76 | 0.04 | 0.869 | O 81% |
| 65 | 7.97 to 8.46 | 0.71 | 0.05 | 0.865 | O 88% |
| 66 | 8.03 to 8.52 | 0.70 | 0.05 | 0.862 | O 83% |
| 67 | 8.29 to 8.68 | 0.75 | 0.05 | 0.859 | O 85% |
| 68 | 8.30 to 8.80 | 0.73 | 0.04 | 0.855 | O 82% |
| 69 | 8.33 to 8.99 | 0.75 | 0.05 | 0.851 | O 80% |
| 70 | 8.57 to 9.02 | 0.72 | 0.05 | 0.849 | O 81% |
| 71 | 8.77 to 9.10 | 0.74 | 0.04 | 0.845 | O 82% |
| 72 | 8.85 to 9.20 | 0.72 | 0.05 | 0.843 | O 78% |
| 73 | 9.08 to 9.37 | 0.74 | 0.04 | 0.837 | O 77% |
| 74 | 9.15 to 9.39 | 0.71 | 0.05 | 0.835 | O 76% |
| 75 | 9.23 to 9.61 | 0.71 | 0.04 | 0.832 | O 75% |
| 76 | 9.34 to 9.64 | 0.68 | 0.04 | 0.829 | O 80% |
| 77 | 9.46 to 9.72 | 0.69 | 0.05 | 0.825 | O 77% |
| 78 | 9.48 to 9.78 | 0.66 | 0.04 | 0.824 | O 80% |
| 79 | 9.61 to 9.95 | 0.69 | 0.05 | 0.821 | O 77% |
| 80 | 9.71 to 10.00 | 0.66 | 0.04 | 0.819 | O 80% |
| 81 | 9.75 to 10.26 | 0.69 | 0.04 | 0.815 | O 74% |
| 82 | 9.80 to 10.27 | 0.69 | 0.04 | 0.814 | O 74% |
| 83 | 10.15 to 10.70 | 0.80 | 0.04 | 0.800 | O 74% |
| 84 | 10.18 to 10.79 | 0.78 | 0.04 | 0.798 | O 72% |
| 85 | 10.31 to 11.02 | 0.76 | 0.04 | 0.793 | O 74% |
| 86 | 10.36 to 11.05 | 0.77 | 0.04 | 0.791 | O 74% |
| 87 | 10.48 to 11.27 | 0.74 | 0.06 | 0.786 | O 75% |
| 88 | 10.52 to 11.27 | 0.74 | 0.07 | 0.784 | O 74% |
| 89 | 10.60 to 11.47 | 0.73 | 0.08 | 0.780 | O 73% |
| 90 | 10.69 to 11.49 | 0.75 | 0.06 | 0.778 | O 73% |
| 91 | 10.79 to 11.59 | 0.71 | 0.08 | 0.773 | O 64% |
| 92 | 10.82 to 11.62 | 0.69 | 0.08 | 0.772 | O 61% |
| 93 | 10.99 to 11.80 | 0.71 | 0.05 | 0.758 | O 52% |
| 94 | 11.01 to 11.86 | 0.69 | 0.03 | 0.756 | As 50% |
| 95 | 11.20 to 12.16 | 0.68 | 0.05 | 0.749 | As 59% |
| 96 | 11.25 to 12.27 | 0.66 | 0.05 | 0.746 | As 62% |
| 97 | 12.09 to 12.82 | 0.60 | 0.02 | 0.728 | As 54% |
| 98 | 12.10 to 12.83 | 0.59 | 0.03 | 0.726 | As 55% |
| 99 | 12.25 to 13.05 | 0.60 | 0.02 | 0.715 | O 55% |
| 100 | 12.28 to 13.10 | 0.59 | 0.03 | 0.713 | O 53% |
| 101 | 12.50 to 13.40 | 0.61 | 0.02 | 0.704 | As 52% |
| 102 | 12.60 to 13.42 | 0.61 | 0.02 | 0.702 | O 50% |
| 103 | 12.67 to 13.72 | 0.60 | 0.03 | 0.690 | O 63% |
| 104 | 12.72 to 13.81 | 0.60 | 0.02 | 0.686 | O 69% |
| 105 | 13.80 to 14.34 | 0.62 | 0.02 | 0.669 | O 73% |
| 106 | 13.87 to 14.40 | 0.62 | 0.02 | 0.666 | O 73% |
| 107 | 14.49 to 15.15 | 0.64 | 0.01 | 0.640 | O 74% |
| 108 | 14.51 to 15.27 | 0.63 | 0.02 | 0.636 | O 70% |
| 109 | 15.37 to 15.89 | 1.13 | 0.01 | 0.608 | O 96% |
| 110 | 15.39 to 15.99 | 1.11 | 0.03 | 0.605 | O 96% |
| 111 | 15.42 to 16.06 | 1.13 | 0.02 | 0.602 | O 97% |
| 112 | 15.65 to 16.23 | 1.11 | 0.02 | 0.597 | O 97% |
| 113 | 16.01 to 16.29 | 1.08 | 0.05 | 0.590 | O 96% |
| 114 | 16.04 to 16.47 | 1.04 | 0.04 | 0.585 | O 96% |
| 115 | 16.30 to 16.70 | 1.09 | 0.06 | 0.577 | O 93% |
| 116 | 16.43 to 16.76 | 1.04 | 0.02 | 0.572 | O 93% |
| 117 | 16.70 to 16.92 | 1.04 | 0.03 | 0.565 | O 90% |
| 118 | 16.81 to 17.02 | 1.02 | 0.03 | 0.562 | O 90% |
| 119 | 16.94 to 17.32 | 1.05 | 0.04 | 0.554 | O 89% |
| 120 | 17.05 to 17.42 | 1.03 | 0.05 | 0.550 | O 89% |
| 121 | 17.36 to 17.57 | 0.96 | 0.04 | 0.541 | O 87% |
| 122 | 17.48 to 17.65 | 0.96 | 0.04 | 0.539 | O 88% |
| 123 | 17.51 to 17.74 | 0.92 | 0.05 | 0.536 | O 89% |
| 124 | 17.60 to 17.80 | 0.91 | 0.05 | 0.533 | O 89% |
| 125 | 17.68 to 17.82 | 0.90 | 0.05 | 0.531 | O 89% |
| 126 | 17.74 to 17.89 | 0.88 | 0.03 | 0.529 | O 88% |
| 127 | 17.81 to 18.03 | 0.87 | 0.04 | 0.526 | O 88% |
| 128 | 17.85 to 18.14 | 0.87 | 0.05 | 0.523 | O 88% |
| 129 | 17.99 to 18.22 | 0.90 | 0.05 | 0.520 | O 87% |
| 130 | 18.07 to 18.23 | 0.88 | 0.05 | 0.518 | O 86% |
| 131 | 18.15 to 18.30 | 0.85 | 0.07 | 0.515 | O 87% |
| 132 | 18.21 to 18.42 | 0.86 | 0.04 | 0.511 | O 86% |
| 133 | 18.34 to 18.53 | 0.85 | 0.03 | 0.508 | O 85% |
| 134 | 18.40 to 18.60 | 0.83 | 0.04 | 0.506 | O 87% |
| 135 | 18.46 to 18.72 | 0.84 | 0.04 | 0.502 | O 86% |
| 136 | 18.58 to 18.83 | 0.83 | 0.04 | 0.498 | O 86% |
| 137 | 18.67 to 19.00 | 0.79 | 0.06 | 0.493 | O 86% |
| 138 | 18.80 to 19.14 | 0.78 | 0.05 | 0.488 | O 85% |
| 139 | 19.08 to 19.49 | 0.67 | 0.07 | 0.478 | O 84% |
| 140 | 19.17 to 19.82 | 0.71 | 0.03 | 0.471 | O 85% |
| 141 | 19.35 to 19.86 | 0.74 | 0.04 | 0.467 | O 86% |
| 142 | 19.50 to 19.99 | 0.77 | 0.04 | 0.462 | O 88% |
| 143 | 19.61 to 20.07 | 0.79 | 0.05 | 0.459 | O 90% |
| 144 | 19.63 to 20.15 | 0.79 | 0.05 | 0.455 | O 89% |
| 145 | 19.77 to 20.24 | 0.81 | 0.06 | 0.452 | O 92% |
| 146 | 19.82 to 20.31 | 0.82 | 0.05 | 0.449 | O 92% |
| 147 | 19.89 to 20.39 | 0.83 | 0.05 | 0.447 | O 93% |
| 148 | 19.98 to 20.53 | 0.77 | 0.05 | 0.444 | O 88% |
| 149 | 20.51 to 20.74 | 0.90 | 0.05 | 0.433 | O 94% |
| 150 | 20.59 to 20.80 | 0.93 | 0.03 | 0.431 | O 95% |
| 151 | 20.64 to 21.36 | 0.77 | 0.07 | 0.423 | O 87% |
| 152 | 20.80 to 21.56 | 0.73 | 0.07 | 0.417 | O 85% |
| 153 | 20.92 to 21.62 | 0.73 | 0.05 | 0.412 | O 85% |
| 154 | 21.25 to 21.76 | 0.70 | 0.03 | 0.406 | O 84% |
| 155 | 21.30 to 21.92 | 0.69 | 0.04 | 0.402 | O 84% |
| 156 | 21.58 to 21.99 | 0.70 | 0.05 | 0.395 | O 87% |
| 157 | 21.88 to 22.15 | 0.73 | 0.03 | 0.389 | O 90% |
| 158 | 21.91 to 22.16 | 0.74 | 0.03 | 0.387 | O 91% |
| 159 | 22.06 to 22.20 | 0.73 | 0.04 | 0.385 | O 92% |
| 160 | 22.14 to 22.25 | 0.76 | 0.03 | 0.384 | O 93% |
| 161 | 22.16 to 22.58 | 0.74 | 0.09 | 0.381 | O 92% |
| 162 | 22.22 to 22.60 | 0.65 | 0.11 | 0.377 | O 90% |
| 163 | 22.58 to 22.66 | 0.47 | 0.03 | 0.371 | O 98% |
| 164 | 22.61 to 22.69 | 0.44 | 0.04 | 0.370 | O 98% |
| 165 | 22.66 to 22.80 | 0.39 | 0.03 | 0.368 | O 98% |
| 166 | 22.68 to 22.81 | 0.40 | 0.05 | 0.367 | O 97% |
| 167 | 22.75 to 23.11 | 0.38 | 0.03 | 0.365 | O 97% |
| 168 | 22.77 to 23.12 | 0.42 | 0.07 | 0.364 | O 96% |
| 169 | 23.06 to 23.20 | 0.36 | 0.02 | 0.357 | O 98% |
| 170 | 23.08 to 23.23 | 0.36 | 0.02 | 0.355 | O 98% |
| 171 | 23.20 to 23.40 | 0.36 | 0.02 | 0.353 | O 97% |
| 172 | 23.24 to 23.55 | 0.39 | 0.04 | 0.351 | O 96% |
| 173 | 23.73 to 23.78 | 0.29 | 0.00 | 0.338 | O 99% |
| 174 | 23.79 to 23.93 | 0.30 | 0.02 | 0.336 | O 98% |
| 175 | 23.98 to 24.03 | 0.31 | 0.01 | 0.331 | O 98% |
| 176 | 24.03 to 24.10 | 0.31 | 0.01 | 0.329 | O 98% |
| 177 | 24.24 to 24.49 | 0.37 | 0.01 | 0.323 | O 98% |
| 178 | 24.28 to 24.57 | 0.37 | 0.01 | 0.321 | O 97% |
| 179 | 24.67 to 24.94 | 0.38 | 0.02 | 0.312 | O 98% |
| 180 | 24.71 to 25.86 | 0.41 | 0.08 | 0.309 | O 96% |

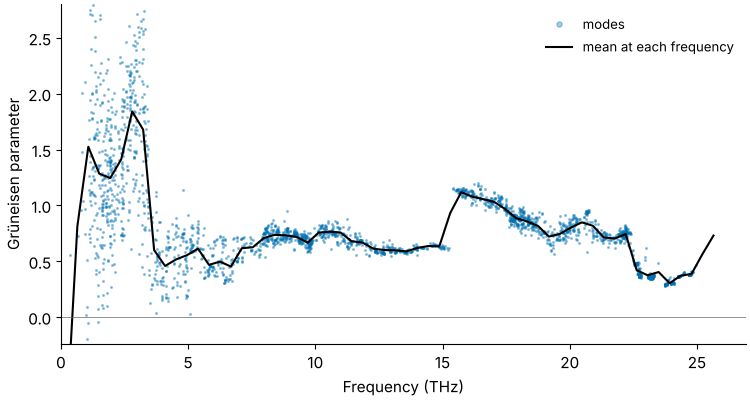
The volume Grüneisen parameters of 2,500 modes of S47 picked at random from the mesh, of which 12 lie outside the plot. A positive one softens as the crystal swells. Modes with a negative one hold 0.4% of the heat capacity at 300 K.

#### Expansion to first order

Warming at a fixed cell builds up a thermal pressure, positive in compression, whose slope with temperature is Σ c·γᵢ/V over the modes, where c is a mode's heat capacity. Letting the cell yield turns that into α = S·Σ c·γ/V. At 300 K, Cv = 2.1432 k per atom and V = 13.158 Å³ per atom, so Cv/V = 2.2488 MPa/K.

| Direction | γ, weighted by heat capacity | Thermal pressure's slope (MPa/K) | α (10⁻⁶/K) |
| --- | --- | --- | --- |
| xx | 1.209 | 2.718 | 8.65 |
| yy | 0.864 | 1.943 | 4.16 |
| zz | 0.657 | 1.476 | 11.32 |
| yz | 0.000 | 0.000 | 0.00 |
| xz | −0.109 | −0.246 | −20.99 |
| xy | 0.000 | 0.000 | 0.00 |

The first three add up to a volume coefficient of 24.1×10⁻⁶/K, and the shears are engineering strains. The tensor's principal values are −0.6, 4.2, 20.6×10⁻⁶/K. Zero-point motion alone swells the static cell by 0.63% in volume. The heat capacity at constant pressure adds T·V·α·C·α, which is 0.0153 k per atom at 300 K.

| T (K) | γ = αBV/Cv | α along a (10⁻⁶/K) | along b | along c | α volume | Volume over the static one (%) | Cp (J/(K mol of atoms)) |
| --- | --- | --- | --- | --- | --- | --- | --- |
| 30 | 1.382 | 2.02 | −0.44 | 4.56 | 5.79 | 0.633 | 2.368 |
| 40 | 1.368 | 2.65 | −0.39 | 6.46 | 8.24 | 0.640 | 3.409 |
| 50 | 1.331 | 3.10 | −0.30 | 7.87 | 10.10 | 0.649 | 4.292 |
| 75 | 1.208 | 3.90 | 0.05 | 9.91 | 13.15 | 0.679 | 6.160 |
| 100 | 1.094 | 4.56 | 0.50 | 10.87 | 15.17 | 0.714 | 7.847 |
| 125 | 1.006 | 5.21 | 1.02 | 11.36 | 16.79 | 0.754 | 9.455 |
| 150 | 0.940 | 5.83 | 1.56 | 11.64 | 18.22 | 0.798 | 10.995 |
| 200 | 0.851 | 6.99 | 2.61 | 11.93 | 20.68 | 0.895 | 13.797 |
| 250 | 0.798 | 7.92 | 3.48 | 12.08 | 22.63 | 1.004 | 16.119 |
| 300 | 0.765 | 8.65 | 4.16 | 12.19 | 24.13 | 1.121 | 17.946 |
| 350 | 0.744 | 9.19 | 4.68 | 12.26 | 25.26 | 1.245 | 19.356 |
| 400 | 0.729 | 9.60 | 5.07 | 12.32 | 26.12 | 1.373 | 20.442 |
| 450 | 0.719 | 9.91 | 5.37 | 12.37 | 26.78 | 1.505 | 21.285 |
| 500 | 0.711 | 10.16 | 5.60 | 12.41 | 27.28 | 1.641 | 21.950 |
| 600 | 0.701 | 10.49 | 5.93 | 12.47 | 28.00 | 1.917 | 22.912 |
| 700 | 0.695 | 10.71 | 6.14 | 12.50 | 28.47 | 2.200 | 23.564 |
| 800 | 0.691 | 10.86 | 6.28 | 12.53 | 28.78 | 2.486 | 24.030 |
| 900 | 0.688 | 10.97 | 6.38 | 12.55 | 29.01 | 2.775 | 24.381 |
| 1000 | 0.686 | 11.04 | 6.46 | 12.56 | 29.17 | 3.066 | 24.657 |

Under 30 K the mesh is too coarse for the few modes that count.

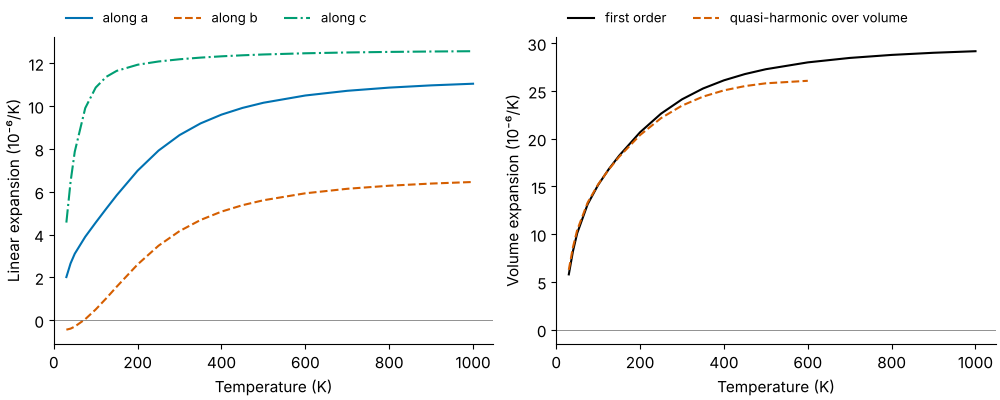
The coefficients of thermal expansion of S47, along the conventional cell's axes to first order (left) and of its volume (right). The quasi-harmonic curve ends where its least free energy leaves the volumes in the fit, or at 1,000 K.

#### The quasi-harmonic approximation over volume

At each of these volumes the cell's shape and the atoms were relaxed in the static potential, and the phonons were calculated again. Energies are in meV per atom, the static one being measured from the static minimum.

| Change (%) | Volume (Å³/atom) | Static energy | Static pressure (GPa) | Lowest mode (THz) | Mean (THz) | Phonons' free energy at 0 K | 300 K | 600 K | 900 K | In the fit |
| --- | --- | --- | --- | --- | --- | --- | --- | --- | --- | --- |
| −3.5 | 12.697 | 4.09 | 3.020 | 0.22i | 12.259 | 76.05 | 44.88 | −41.30 | −163.25 | yes |
| −2.0 | 12.895 | 1.26 | 1.597 | 0.14i | 12.149 | 75.36 | 43.69 | −43.33 | −166.18 | yes |
| −1.0 | 13.026 | 0.30 | 0.755 | 0.11i | 12.081 | 74.95 | 42.97 | −44.56 | −167.96 | yes |
| 0.0 | 13.158 | 0.00 | 0.000 | 0.07i | 12.019 | 74.56 | 42.28 | −45.72 | −169.65 | yes |
| 1.0 | 13.289 | 0.28 | −0.670 | 0.01 | 11.963 | 74.21 | 41.66 | −46.80 | −171.21 | yes |
| 2.0 | 13.421 | 1.07 | −1.240 | 0.09 | 11.914 | 73.91 | 41.06 | −47.83 | −172.70 | yes |
| 3.5 | 13.618 | 2.89 | −1.584 | 0.29i | 11.875 | 73.68 | 41.38 | −46.57 | −170.32 | no |
| 5.0 | 13.816 | 4.05 | −1.068 | 0.16i | 11.927 | 73.99 | 41.05 | −47.90 | −172.83 | no |
| 7.0 | 14.079 | 6.42 | −1.798 | 0.19i | 11.854 | 73.54 | 39.93 | −49.92 | −175.78 | no |
| 9.5 | 14.408 | 10.63 | −2.008 | 0.45i | 11.816 | 73.30 | 39.69 | −50.24 | −176.20 | no |

Modes that are imaginary or under 0.1 THz are left out of the sums, and take their entropy with them. So the fit uses the longest run of volumes round the static one in which a real lowest mode keeps a third of its frequency, the share that is left out changes by under 0.05%, the cell relaxed, and the results lie on smooth curves.

The static energy is fitted by a third-order Birch–Murnaghan curve, which gives the calculated pressures within 0.02 GPa, and the phonons' free energy by a parabola, which misses it at 300 K by at most 0.005 meV per atom. Their sum F is least at the equilibrium volume. There B = V·∂²F/∂V², α = (∂s/∂V)/B with s the entropy, and Cp = Cv + T·V·B·α².

| T (K) | Volume (Å³/atom) | B (GPa) | α volume (10⁻⁶/K) | The same to first order | Cp (J/(K mol of atoms)) |
| --- | --- | --- | --- | --- | --- |
| 0 | 13.2388 | 70.6 | 0.0 | 0.0 | 0.000 |
| 50 | 13.2419 | 70.4 | 10.4 | 10.1 | 4.319 |
| 75 | 13.2459 | 70.2 | 13.3 | 13.1 | 6.182 |
| 100 | 13.2506 | 70.0 | 15.2 | 15.2 | 7.869 |
| 125 | 13.2560 | 69.9 | 16.8 | 16.8 | 9.479 |
| 150 | 13.2618 | 69.7 | 18.1 | 18.2 | 11.020 |
| 200 | 13.2744 | 69.4 | 20.4 | 20.7 | 13.823 |
| 250 | 13.2887 | 69.1 | 22.2 | 22.6 | 16.139 |
| 300 | 13.3039 | 68.8 | 23.5 | 24.1 | 17.956 |
| 350 | 13.3199 | 68.5 | 24.4 | 25.3 | 19.352 |
| 400 | 13.3363 | 68.2 | 25.1 | 26.1 | 20.421 |
| 450 | 13.3531 | 68.0 | 25.5 | 26.8 | 21.248 |
| 500 | 13.3703 | 67.8 | 25.8 | 27.3 | 21.894 |
| 600 | 13.4051 | 67.3 | 26.1 | 28.0 | 22.817 |

By 700 K the least free energy has left the volumes in the fit, and no value is given.

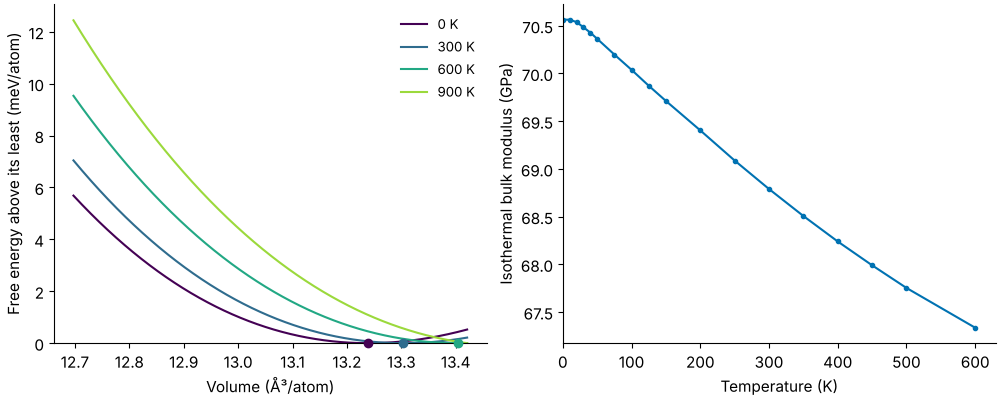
The fitted quasi-harmonic free energy of S47 against volume, each curve measured from its own lowest value, with a dot on each minimum that lies inside the range (left). The bulk modulus is the curvature at the minimum (right).

#### Error bars

The first-order calculation was repeated with a supercell of 1440 atoms, a mesh of 6×6×4 and strains of ±1.0%. Its lowest mode is 0.57i THz. At 300 K the two runs give the following.

| Run | α along a (10⁻⁶/K) | along b | along c | α volume | γ = αBV/Cv | Static B (GPa) | Cp (J/(K mol of atoms)) | Entropy (J/(K mol of atoms)) |
| --- | --- | --- | --- | --- | --- | --- | --- | --- |
| Main | 8.65 | 4.16 | 12.19 | 24.13 | 0.77 | 71.31 | 17.95 | 20.66 |
| Repeated | 8.57 | 4.33 | 12.03 | 24.13 | 0.77 | 71.32 | 17.93 | 20.61 |

The fit over volume was repeated without an outer volume.

| Fit | B (GPa) | α volume (10⁻⁶/K) |
| --- | --- | --- |
| All volumes | 68.79 | 23.47 |
| Without the smallest | 67.80 | 24.04 |

| Value | Source | Arithmetic | Change |
| --- | --- | --- | --- |
| Volume expansion, first order (10⁻⁶/K) | supercell, mesh and strain | 24.13 − 24.13 | 0.00 |
| Volume expansion, first order (10⁻⁶/K) | the two theories | 23.47 − 24.13 | −0.66 |
| Volume expansion, quasi-harmonic over volume (10⁻⁶/K) | the two theories | 24.13 − 23.47 | 0.66 |
| Volume expansion, quasi-harmonic over volume (10⁻⁶/K) | the fit's range | 24.04 − 23.47 | 0.57 |
| Grüneisen parameter, αBV/Cv | supercell, mesh and strain | 0.77 − 0.77 | 0.00 |
| Grüneisen parameter, αBV/Cv | the two theories | −0.66 × 0.0317, which is BV/Cv in 10⁶ K | −0.02 |
| Cp (J/(K mol of atoms)) | supercell, mesh and strain | 17.93 − 17.95 | −0.02 |
| Cp (J/(K mol of atoms)) | the expansion's bar | 2 × 0.66/25.32 × 0.13, which is Cp − Cv; 25.32 is the sum of the principal expansions without their signs | 0.01 |
| Vibrational entropy (J/(K mol of atoms)) | supercell, mesh and strain | 20.61 − 20.66 | −0.05 |
| Static bulk modulus (GPa) | supercell, mesh and strain | 71.32 − 71.31 | 0.01 |
| Bulk modulus, quasi-harmonic over volume (GPa) | the fit's range | 67.80 − 68.79 | −0.99 |

A value's bar is the root of the sum of the squares of its changes, and at least one in the last place that is printed.

### The polymorph's values

| At 300 K | Value | Error bar | The bar covers |
| --- | --- | --- | --- |
| Volume expansion, first order (10⁻⁶/K) | 24.1 | ±0.7 | supercell, mesh and strain; the two theories |
| Volume expansion, quasi-harmonic over volume (10⁻⁶/K) | 23.5 | ±0.9 | the two theories; the fit's range |
| Grüneisen parameter, αBV/Cv | 0.77 | ±0.02 | supercell, mesh and strain; the two theories |
| Cp (J/(K mol of atoms)) | 17.95 | ±0.02 | supercell, mesh and strain; the expansion's bar |
| Vibrational entropy (J/(K mol of atoms)) | 20.66 | ±0.05 | supercell, mesh and strain |
| Static bulk modulus (GPa) | 71.3 | ±0.1 | supercell, mesh and strain |
| Bulk modulus, quasi-harmonic over volume (GPa) | 68.8 | ±1.0 | the fit's range |
| Cp (J/(g K)) | 0.307 | ±0.001 | supercell, mesh and strain; the expansion's bar |
| Debye temperature of the hot limit, from the mean square frequency (K) | 878 | not calculated | nothing |

The linear expansion of S47 at 300 K, to first order and in 10⁻⁶/K, is:

| Run | Along a | Along b | Along c | Least principal value | Middle | Greatest |
| --- | --- | --- | --- | --- | --- | --- |
| Main | 8.6 | 4.2 | 12.2 | −0.6 | 4.2 | 20.6 |
| Repeated with other settings | 8.6 | 4.3 | 12.0 | 0.1 | 4.3 | 19.7 |

As a test, six supercells were drawn from the harmonic phonons' own distribution of displacements, with zero-point motion. This is the rms force that the harmonic constants miss in them, as a share of the whole, at the first of 100, 300 and 600 K where it passes 40%. The test's supercell is smaller than the phonons', and has harmonic constants of its own. A large share need not shift an element's mean frequency much.

| T (K) | All atoms of S47 | O | As | Ag | Au | Tl |
| --- | --- | --- | --- | --- | --- | --- |
| 300 | 19% | 17% | 19% | 44% | 21% | 32% |

No bar covers anharmonicity beyond the quasi-harmonic level or the functional's error. With the force constants interpolated between the supercell's own wave vectors, S47 has imaginary modes down to 0.14i THz, which are left out of any sum that meets them. At q = (0, 0, −1/6) in the conventional cell's reciprocal axes, interpolation gives 0.14i THz, and a supercell that holds that wave vector gives 0.12 THz. So that mode is an artefact of the interpolation. For Ag in S47 44% of the rms force isn't harmonic at 300 K, so that element's motion is rough from there. No separate long-range electric term is added to the phonons, so the splitting of longitudinal from transverse optical modes is missing at Γ and rough near it. Values above room temperature assume that the phase survives.

## Local structure and the atoms' vibrations of polymorph S47

The phonons here are calculated in the learned interatomic potential that was used for the structure search.

Total scattering and X-ray absorption fine structure see distances between atoms, blurred by vibration. Neighbours tend to move together, so the blur is less than their separate motions would give. For two atoms joined by the unit vector d, the mean square relative displacement is σ² = d·U₁·d + d·U₂·d − 2⟨(d·u₁)(d·u₂)⟩, where U is an atom's own mean square displacement and the last term is summed over all the phonons with their phases.

### Polymorph S47

The phonons are the learned potential's, from a supercell of 3240 atoms and a mesh of 8×8×4 wave vectors. Distances are those of its static structure, with no thermal expansion.

#### Near contacts

Each row is a set of contacts that symmetry makes equal, in the first shell of its two elements. Two elements are listed if their shortest distance is within 1.25 times the larger of their nearest-neighbour distances. A shell ends at the widest gap in their distances that begins within 1.35 times the shortest. σ² is in Å². The last column is the share of the two atoms' separate motion at 300 K that their moving together removes.

| Pair | Length (Å) | In the primitive cell | σ² at 20 K | σ² at 100 K | σ² at 200 K | σ² at 300 K | σ² at 450 K | σ² at 600 K | Correlation |
| --- | --- | --- | --- | --- | --- | --- | --- | --- | --- |
| As–O | 1.796 | 4 | 0.0020 | 0.0020 | 0.0021 | 0.0024 | 0.0029 | 0.0035 | 76% |
| As–O | 1.802 | 4 | 0.0020 | 0.0020 | 0.0021 | 0.0024 | 0.0029 | 0.0035 | 75% |
| As–O | 1.805 | 4 | 0.0020 | 0.0021 | 0.0022 | 0.0024 | 0.0029 | 0.0035 | 75% |
| As–O | 1.805 | 4 | 0.0020 | 0.0021 | 0.0022 | 0.0024 | 0.0029 | 0.0035 | 76% |
| As–O | 1.806 | 4 | 0.0020 | 0.0021 | 0.0022 | 0.0024 | 0.0029 | 0.0035 | 77% |
| As–O | 1.809 | 4 | 0.0021 | 0.0021 | 0.0022 | 0.0025 | 0.0030 | 0.0036 | 74% |
| As–O | 1.815 | 4 | 0.0021 | 0.0021 | 0.0022 | 0.0025 | 0.0031 | 0.0037 | 74% |
| As–O | 1.816 | 4 | 0.0021 | 0.0021 | 0.0023 | 0.0025 | 0.0031 | 0.0038 | 74% |
| As–O | 1.822 | 4 | 0.0022 | 0.0022 | 0.0023 | 0.0026 | 0.0032 | 0.0039 | 74% |
| As–O | 1.825 | 4 | 0.0022 | 0.0022 | 0.0024 | 0.0027 | 0.0033 | 0.0040 | 72% |
| As–O | 1.825 | 4 | 0.0021 | 0.0022 | 0.0023 | 0.0026 | 0.0032 | 0.0039 | 73% |
| As–O | 1.831 | 4 | 0.0022 | 0.0022 | 0.0024 | 0.0027 | 0.0033 | 0.0041 | 73% |
| As–O | 1.838 | 4 | 0.0022 | 0.0023 | 0.0024 | 0.0027 | 0.0034 | 0.0042 | 73% |
| As–O | 1.840 | 4 | 0.0022 | 0.0023 | 0.0025 | 0.0028 | 0.0035 | 0.0043 | 72% |
| As–O | 1.847 | 4 | 0.0022 | 0.0022 | 0.0024 | 0.0028 | 0.0035 | 0.0042 | 70% |
| As–O | 1.850 | 4 | 0.0022 | 0.0022 | 0.0024 | 0.0028 | 0.0035 | 0.0043 | 70% |
| As–O | 1.856 | 4 | 0.0022 | 0.0023 | 0.0025 | 0.0029 | 0.0036 | 0.0044 | 71% |
| As–O | 1.856 | 4 | 0.0022 | 0.0023 | 0.0025 | 0.0029 | 0.0037 | 0.0045 | 69% |
| Ag–O | 2.326 | 2 | 0.0032 | 0.0042 | 0.0061 | 0.0083 | 0.0118 | 0.0154 | 53% |
| Ag–O | 2.334 | 4 | 0.0034 | 0.0046 | 0.0068 | 0.0094 | 0.0134 | 0.0175 | 48% |
| Ag–O | 2.486 | 4 | 0.0041 | 0.0066 | 0.0109 | 0.0154 | 0.0225 | 0.0296 | 28% |
| Ag–O | 2.582 | 2 | 0.0052 | 0.0072 | 0.0115 | 0.0161 | 0.0235 | 0.0309 | 25% |
| Ag–O | 2.688 | 2 | 0.0056 | 0.0123 | 0.0222 | 0.0324 | 0.0479 | 0.0636 | 12% |
| Ag–O | 2.773 | 4 | 0.0049 | 0.0095 | 0.0168 | 0.0243 | 0.0358 | 0.0474 | 13% |
| Au–O | 2.009 | 2 | 0.0018 | 0.0019 | 0.0021 | 0.0024 | 0.0030 | 0.0037 | 80% |
| Au–O | 2.011 | 4 | 0.0018 | 0.0019 | 0.0021 | 0.0024 | 0.0030 | 0.0037 | 80% |
| Au–O | 2.026 | 2 | 0.0019 | 0.0019 | 0.0022 | 0.0025 | 0.0032 | 0.0039 | 78% |
| Tl–O | 2.368 | 2 | 0.0027 | 0.0035 | 0.0050 | 0.0066 | 0.0093 | 0.0121 | 54% |
| Tl–O | 2.372 | 4 | 0.0027 | 0.0036 | 0.0053 | 0.0072 | 0.0102 | 0.0133 | 55% |
| Tl–O | 2.491 | 4 | 0.0034 | 0.0055 | 0.0089 | 0.0125 | 0.0181 | 0.0238 | 38% |
| Tl–O | 2.608 | 2 | 0.0037 | 0.0064 | 0.0107 | 0.0152 | 0.0221 | 0.0292 | 25% |
| Tl–Ag | 2.934 | 2 | 0.0026 | 0.0048 | 0.0088 | 0.0130 | 0.0193 | 0.0257 | 38% |
| Tl–Ag | 2.935 | 2 | 0.0028 | 0.0055 | 0.0102 | 0.0151 | 0.0225 | 0.0299 | 42% |

Where a shell is narrow, a measurement sees its thermal σ² and the static variance of its lengths added together. By kind, and split at any gap of over 0.2 Å, these are:

| Pair | Contacts in the primitive cell | Mean length (Å) | Static variance (Å²) | Thermal σ² at 20 K (Å²) | At 300 K | Range of lengths (Å) | Range of σ² at 300 K |
| --- | --- | --- | --- | --- | --- | --- | --- |
| As–O | 72 | 1.825 | 0.0004 | 0.0021 | 0.0026 | 1.796 to 1.856 | 0.0024 to 0.0029 |
| Ag–O | 18 | 2.531 | 0.0298 | 0.0043 | 0.0172 | 2.326 to 2.773 | 0.0083 to 0.0324 |
| Au–O | 8 | 2.014 | 0.0000 | 0.0018 | 0.0024 | 2.009 to 2.026 | 0.0024 to 0.0025 |
| Tl–O | 12 | 2.450 | 0.0079 | 0.0031 | 0.0102 | 2.368 to 2.608 | 0.0066 to 0.0152 |
| Tl–Ag | 4 | 2.934 | 0.0000 | 0.0027 | 0.0140 | 2.934 to 2.935 | 0.0130 to 0.0151 |

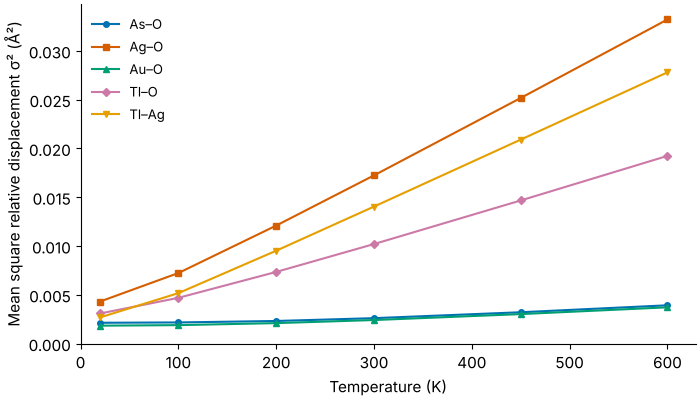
The mean σ² of each kind of near contact in S47. A stiff bond has a small value that rises slowly.

#### Pair distribution

Every pair within 13.5 Å adds a Gaussian of variance σ² at its distance. With ρᵢⱼ(r) the pairs of two elements per Å and per atom, each counted from both of its atoms, ρ the atoms per Å³ and w an element's weight, G(r) = Σ wᵢ·wⱼ·ρᵢⱼ(r)/(⟨w⟩²·r) − 4πr·ρ. Here ρ = 1/13.158. For X-rays w is taken as the atomic number, and for neutrons it is the natural element's scattering length in pymatgen's table. At 300 K, in 1/Å²:

| r (Å) | X-rays | neutrons |
| --- | --- | --- |
| 1.20 | −1.15 | −1.15 |
| 1.30 | −1.24 | −1.24 |
| 1.40 | −1.34 | −1.34 |
| 1.50 | −1.43 | −1.43 |
| 1.60 | −1.53 | −1.53 |
| 1.70 | −1.33 | −0.95 |
| 1.80 | 2.01 | 6.95 |
| 1.90 | −0.29 | 1.64 |
| 2.00 | −0.86 | −0.69 |
| 2.10 | −1.76 | −1.73 |
| 2.20 | −1.93 | −1.80 |
| 2.30 | −1.47 | −0.31 |
| 2.40 | −1.34 | −0.14 |
| 2.50 | −1.63 | −0.25 |
| 2.60 | −1.54 | 2.34 |
| 2.70 | −0.68 | 2.39 |
| 2.80 | 0.64 | 0.60 |
| 2.90 | 0.69 | −1.38 |
| 3.00 | 0.82 | −1.68 |
| 3.10 | −0.01 | −1.12 |
| 3.20 | −0.34 | −0.52 |
| 3.30 | 0.70 | −0.06 |
| 3.40 | 3.22 | 1.48 |
| 3.50 | 2.06 | 2.33 |
| 3.60 | 0.27 | 1.24 |
| 3.70 | 0.67 | −0.40 |
| 3.80 | 0.44 | −1.53 |
| 3.90 | −0.43 | −1.85 |
| 4.00 | −1.25 | −1.86 |
| 4.10 | −1.35 | −1.24 |
| 4.20 | −0.13 | 0.89 |
| 4.30 | −0.08 | 0.05 |
| 4.40 | 0.45 | −0.84 |
| 4.50 | 1.37 | 0.09 |
| 4.60 | 1.24 | 1.42 |
| 4.70 | 0.69 | 2.44 |
| 4.80 | 1.26 | 3.59 |
| 4.90 | 0.38 | 1.36 |
| 5.00 | −0.59 | −1.26 |
| 5.10 | −0.60 | −1.28 |
| 5.20 | −0.55 | −0.99 |
| 5.30 | 0.06 | −1.17 |
| 5.40 | −0.31 | −1.93 |
| 5.50 | −1.09 | −2.15 |
| 5.60 | −0.90 | −1.01 |
| 5.70 | −0.43 | 0.48 |
| 5.80 | 0.16 | 1.00 |
| 5.90 | 1.02 | 1.42 |
| 6.00 | 0.87 | 0.86 |
| 6.10 | −0.31 | −0.37 |
| 6.20 | −0.79 | −0.13 |
| 6.30 | −0.21 | 0.54 |
| 6.40 | 0.36 | 0.43 |
| 6.50 | −0.40 | −1.19 |
| 6.60 | −1.25 | −2.23 |
| 6.70 | −1.53 | −1.87 |
| 6.80 | −1.10 | −1.52 |
| 6.90 | −0.33 | −0.85 |
| 7.00 | −0.22 | 1.03 |
| 7.10 | −0.67 | 2.18 |
| 7.20 | −0.81 | 1.51 |
| 7.30 | 0.21 | 1.66 |
| 7.40 | 1.46 | 1.48 |
| 7.50 | 1.27 | 0.34 |
| 7.60 | 1.87 | 0.41 |
| 7.70 | 1.94 | 0.38 |
| 7.80 | 1.18 | −0.49 |
| 7.90 | 0.13 | −1.34 |
| 8.00 | −0.78 | −1.36 |

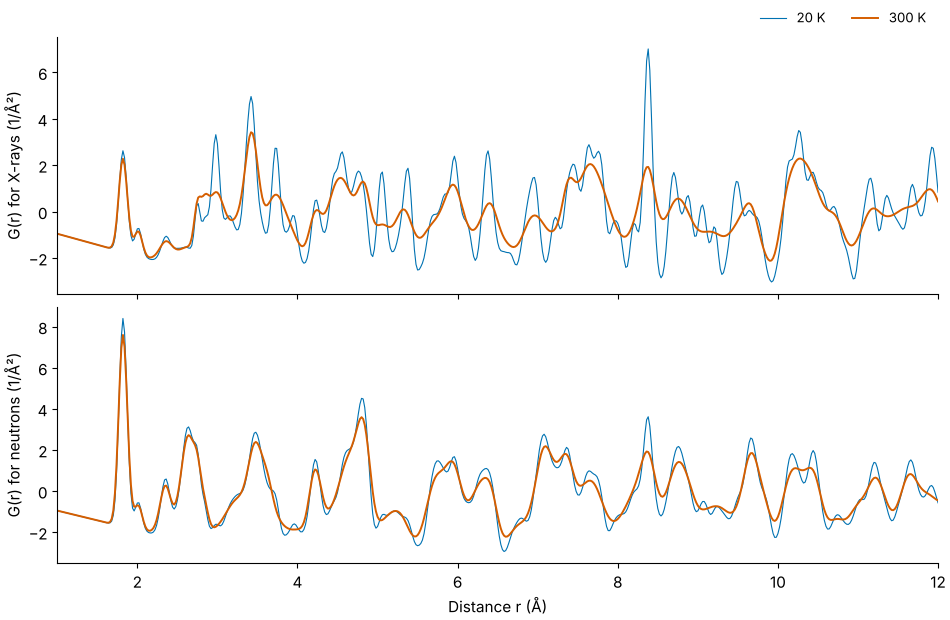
The reduced pair distribution function of S47 at 20 and 300 K, weighted for X-rays and for neutrons. The peaks' widths come from harmonic vibration alone, with no instrument's blur.

#### Kinetic energies and isotopes

An atom's kinetic energy K is half of its share of every mode's energy, and its mean force constant is its mass times its mean square angular frequency. K exceeds the classical 3kT/2 by an amount that, when hot, goes as the force constant over the mass, so among one element's sites the stiffest draws the heavy isotopes most. Modes too soft to count elsewhere are given their classical energy here. For a nominal isotope one unit heavier than the element's mean mass m, whether or not it has one, ln β = (K/kT − 3/2)/(m + 1), to first order in the mass. For the first site below at 300 K that is (59.043/25.852 − 1.5)/(16.00 + 1) = 46.11×10⁻³. Between two phases at equilibrium the difference of their 1000 ln β is the vibrational part of the fractionation, per thousand. In the heaviest elements the nucleus's size matters more.

| Element | Atoms | Nearest neighbour (Å) | K at 20 K (meV) | K at 300 K | K at 600 K | Force constant (N/m) | 1000 ln β at 300 K | At 600 K |
| --- | --- | --- | --- | --- | --- | --- | --- | --- |
| O | 4 | 1.805 | 48.770 | 59.043 | 88.772 | 296 | 46.11 | 12.76 |
| O | 2 | 1.825 | 47.966 | 58.297 | 88.314 | 283 | 44.42 | 12.24 |
| O | 4 | 1.802 | 48.956 | 59.229 | 88.887 | 299 | 46.54 | 12.89 |
| O | 4 | 1.850 | 51.941 | 61.130 | 90.012 | 330 | 50.86 | 14.17 |
| O | 4 | 1.809 | 48.179 | 58.557 | 88.475 | 288 | 45.01 | 12.42 |
| O | 2 | 1.847 | 51.726 | 61.235 | 90.122 | 333 | 51.10 | 14.30 |
| O | 4 | 1.816 | 48.771 | 59.120 | 88.837 | 298 | 46.29 | 12.83 |
| O | 2 | 1.825 | 49.238 | 59.350 | 88.958 | 301 | 46.81 | 12.97 |
| O | 4 | 1.796 | 48.844 | 59.246 | 88.914 | 300 | 46.58 | 12.92 |
| O | 2 | 1.856 | 51.383 | 60.987 | 89.983 | 330 | 50.54 | 14.14 |
| O | 2 | 1.806 | 49.870 | 59.916 | 89.301 | 310 | 48.10 | 13.36 |
| O | 2 | 1.822 | 47.818 | 58.256 | 88.283 | 282 | 44.32 | 12.20 |
| As | 4 | 1.805 | 30.463 | 48.236 | 82.628 | 619 | 4.82 | 1.29 |
| As | 4 | 1.796 | 30.415 | 48.277 | 82.654 | 622 | 4.84 | 1.30 |
| As | 4 | 1.805 | 30.524 | 48.347 | 82.692 | 627 | 4.88 | 1.31 |
| Ag | 2 | 2.326 | 8.483 | 39.511 | 77.927 | 64 | 0.26 | 0.07 |
| Ag | 2 | 2.486 | 6.152 | 39.135 | 77.736 | 31 | 0.13 | 0.03 |
| Au | 2 | 2.011 | 10.298 | 40.145 | 78.268 | 226 | 0.27 | 0.07 |
| Au | 2 | 2.009 | 10.018 | 40.063 | 78.224 | 212 | 0.25 | 0.07 |
| Tl | 2 | 2.372 | 6.472 | 39.215 | 77.777 | 72 | 0.08 | 0.02 |
| Tl | 2 | 2.368 | 6.323 | 39.196 | 77.768 | 69 | 0.08 | 0.02 |

### Limits

As a test, six supercells were drawn from the harmonic phonons' own distribution of displacements, with zero-point motion. This is the rms force that the harmonic constants miss in them, as a share of the whole, at the first of 100, 300 and 600 K where it passes 40%. The test's supercell is smaller than the phonons', and has harmonic constants of its own. A large share need not shift an element's mean frequency much.

| T (K) | All atoms of S47 | O | As | Ag | Au | Tl |
| --- | --- | --- | --- | --- | --- | --- |
| 300 | 19% | 17% | 19% | 44% | 21% | 32% |

The motion is harmonic, so the peaks are symmetric. These values have no error bar of their own. With the force constants interpolated between the supercell's own wave vectors, S47 has imaginary modes down to 0.14i THz, which are left out of any sum that meets them. At q = (0, 0, −1/6) in the conventional cell's reciprocal axes, interpolation gives 0.14i THz, and a supercell that holds that wave vector gives 0.12 THz. So that mode is an artefact of the interpolation. For Ag in S47 44% of the rms force isn't harmonic at 300 K, so that element's motion is rough from there. No separate long-range electric term is added to the phonons, so the splitting of longitudinal from transverse optical modes is missing at Γ and rough near it.

## Optical properties of TlAgAs3AuO9 in polymorph S47

It is one ordered structure, in space group C2/m.

#### Set-up

The cell has 60 atoms, and these vectors in Å, which fix the axes x, y and z and all fractional coordinates: a₁ = (7.3031, -4.2103, 0.0210); a₂ = (7.3031, 4.2103, 0.0210); a₃ = (-0.5087, 0.0000, 12.9834). The ground state is that of r²SCAN+rVV10 in VASP, at 600 eV on a 3×3×2 mesh, with 608 valence electrons.

```
       N       E                     dE             d eps       ncg     rms          rms(c)
DAV:   1    -0.926597037830E+03   -0.92660E+03   -0.14019E+01  8528   0.190E+01    0.707E+00
DAV:   2    -0.926613435596E+03   -0.16398E-01   -0.15794E+00  9584   0.836E+00    0.542E+00
DAV:   3    -0.926615478944E+03   -0.20433E-02   -0.35785E-01  9992   0.449E+00    0.136E+00
DAV:   4    -0.926603595732E+03    0.11883E-01   -0.92898E-02  8496   0.264E+00    0.282E-01
DAV:   5    -0.926607725127E+03   -0.41294E-02   -0.45500E-02  9824   0.109E+00    0.125E-01
DAV:   6    -0.926608367843E+03   -0.64272E-03   -0.88759E-03  7360   0.981E-01    0.643E-02
DAV:   7    -0.926608865026E+03   -0.49718E-03   -0.52035E-03  8208   0.357E-01    0.396E-02
DAV:   8    -0.926609144520E+03   -0.27949E-03   -0.28411E-03  8184   0.183E-01    0.216E-02
DAV:   9    -0.926609140138E+03    0.43813E-05   -0.12812E-04  4624   0.184E-01
   1 F= -.92660914E+03 E0= -.92660914E+03  d E =-.134927E-25
```

Its density was then held while many empty bands were found on other meshes. ε₂ is the sum of the squared dipoles of all the vertical transitions at each energy, broadened by Gaussians of 0.1 eV, since tetrahedra need too much memory in so large a cell. This treats electrons and holes as independent, so it has no excitons, no local fields and no transitions that need a phonon. These are the optical run's main settings.

```
ENCUT = 600
NBANDS = 532
ISMEAR = 0
SIGMA = 0.1
METAGGA = R2SCAN
LUSE_VDW = True
BPARAM = 11.95
CPARAM = 0.0093
ICHARG = 11
LOPTICS = True
OMEGAMAX = 120
NEDOS = 12001
CSHIFT = 1e-06
```

#### Convergence

Both meshes are moved off Γ by half a step, along each axis that has more than one point. A point that lies right on a light band's edge gives that edge too much weight. Here the edge isn't at Γ, so the mesh whose least direct gap is nearer the true one may overshoot, and the other fall short.

On the 2×2×1 mesh VASP's real part begins with the static tensor:

```
  frequency dependent      REAL DIELECTRIC FUNCTION (independent particle, no local field effects) density-density
     E(ev)        X           Y           Z
    0.000000    5.344497    4.446765    4.533208
```

On the 3×3×2 mesh VASP's real part begins with the static tensor:

```
  frequency dependent      REAL DIELECTRIC FUNCTION (independent particle, no local field effects) density-density
     E(ev)        X           Y           Z
    0.000000    5.389948    4.449385    4.659543
```

| Mesh | Distinct points | Bands | Complete to (eV) | Least direct gap (eV) | ε₁(0) along x | Along y | Along z | Mean |
| --- | --- | --- | --- | --- | --- | --- | --- | --- |
| 2×2×1 | 2 | 536 | 24.18 | 1.811 | 5.345 | 4.447 | 4.533 | 4.775 |
| 3×3×2 | 6 | 544 | 24.7 | 1.643 | 5.388 | 4.449 | 4.659 | 4.832 |

A run is complete up to its top band's lowest level, measured from the valence top. VASP rounds the number of bands up to suit its processors, so two meshes can have unlike numbers. The finer mesh is the one used from here on. As a check, the static limit was also summed directly from the dipoles at the mesh's points, as ε = 1 + (8π e²/V) Σ w r²/ΔE, where r² is the squared dipole as a mean over x, y and z, with e² = 14.400 eV Å, V = 798.53 Å³ and w each point's weight with its spins. That gives 4.832, against 4.833 from VASP. Up to 22 eV, where both runs are complete, this sum is 4.647 on the coarser mesh and 4.697 on the finer. The table shows how this sum and the oscillator strengths build up with the transitions' energy.

| Up to (eV) | ε₁(0) so far | Electrons' worth of strength |
| --- | --- | --- |
| 2 | 1.032 | 0.07 |
| 3 | 1.322 | 1.16 |
| 4 | 1.628 | 3.45 |
| 5 | 2.086 | 8.81 |
| 6 | 2.542 | 16.80 |
| 7 | 2.923 | 26.08 |
| 8 | 3.175 | 34.18 |
| 9 | 3.357 | 41.80 |
| 10 | 3.546 | 51.72 |
| 12 | 3.966 | 81.24 |
| 14 | 4.246 | 108.21 |
| 16 | 4.403 | 128.51 |
| 18 | 4.528 | 149.38 |
| 20 | 4.622 | 168.94 |
| 22 | 4.697 | 187.82 |
| 24 | 4.748 | 203.50 |
| 26 | 4.782 | 215.64 |
| 28 | 4.800 | 223.19 |
| 30 | 4.809 | 227.47 |
| all | 4.832 | 250.69 |

A complete set of bands would give about the cell's 608 electrons, so 357 are missing, all in transitions above 24.7 eV. One electron's strength at the energy ΔE adds (4π e² ħ²/mV)/ΔE² = 1.73 eV²/ΔE² to the static permittivity. So the permittivity here is too low, by at most 357 × 1.73/24.7² = 1.01, and by less as far as those transitions lie higher.

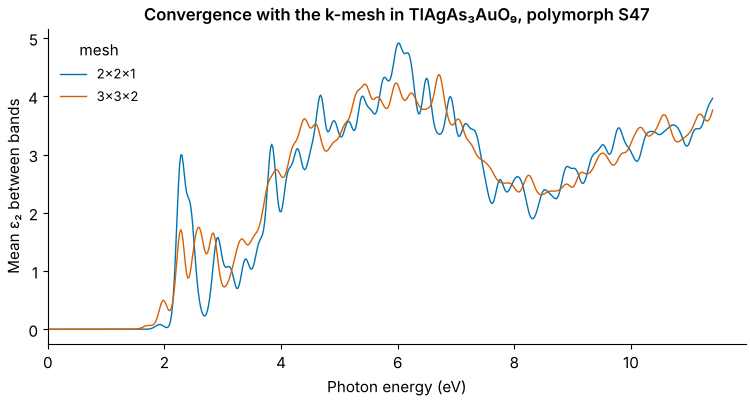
The mean ε₂ of transitions between bands on each k-mesh, as calculated, with no shift and no further smoothing.

#### The gap

The band edges were sought on the finer mesh and in a further run at the held density, at Γ and at the band edges' own points. These are VASP's levels in eV round the gap, where the edges and the least direct gap lie.

```
 k-point     2 :       0.3333    0.3333    0.0000
  band No.  band energies     occupation
    303       3.0894      2.00000
    304       3.4592      2.00000
    305       5.6435      0.00000
    306       5.7275      0.00000
 k-point     3 :       0.0000    0.0000    0.5000
  band No.  band energies     occupation
    303       3.1928      2.00000
    304       3.3964      2.00000
    305       4.8104      0.00000
    306       4.9050      0.00000
```

So r²SCAN+rVV10 has the valence top at (0.333, 0.333, 0) and the conduction bottom at (0, 0, 0.5), and its gap is 4.8104 − 3.4592 = 1.351 eV. The least direct gap is 1.414 eV, at (0, 0, 0.5).

A semilocal functional tends to make gaps too narrow, so the levels were calculated again in the hybrid HSE06. A gap needs fewer k-points than a spectrum does. It was run at 500 eV on a 2×2×2 mesh, with the band edges' own points added at no weight where the mesh lacks them. r²SCAN was run first with the same settings and no rVV10, to give the starting orbitals and a gap to compare with.

```
 k-point     2 :       0.5000    0.0000    0.0000
  band No.  band energies     occupation
    303       3.0304      2.00000
    304       3.4896      2.00000
    305       5.6865      0.00000
    306       5.7200      0.00000
 k-point     4 :       0.0000    0.0000    0.5000
  band No.  band energies     occupation
    303       3.2134      2.00000
    304       3.4223      2.00000
    305       4.8523      0.00000
    306       4.9644      0.00000
```

Its gap is 4.8523 − 3.4896 = 1.363 eV, and its least direct gap among these few points 1.430 eV. The hybrid then took these settings and cycles.

```
ENCUT = 500
NBANDS = 320
GGA = PE
LHFCALC = True
HFSCREEN = 0.20787
PRECFOCK = Fast
```

```
       N       E                     dE             d eps       ncg     rms          rms(c)
DAV:   1    -0.388961320627E+03   -0.38896E+03   -0.17886E+01  6448   0.217E+01    0.127E+01
DAV:   2    -0.389204419571E+03   -0.24310E+00   -0.19760E+00  7152   0.683E+00    0.925E+00
DAV:   3    -0.389201714630E+03    0.27049E-02   -0.21389E-01  7888   0.200E+00    0.686E+00
DAV:   4    -0.389190280982E+03    0.11434E-01   -0.28779E-02  6720   0.843E-01    0.502E+00
DAV:   5    -0.389182044811E+03    0.82362E-02   -0.44680E-03  3808   0.389E-01    0.372E+00
DAV:   6    -0.389177400708E+03    0.46441E-02   -0.34071E-03  3408   0.271E-01    0.272E+00
DAV:   7    -0.389174872438E+03    0.25283E-02   -0.17130E-03  2784   0.248E-01    0.206E+00
DAV:   8    -0.389173509515E+03    0.13629E-02   -0.15523E-03  2768   0.230E-01    0.152E+00
DAV:   9    -0.389172785796E+03    0.72372E-03   -0.11974E-03  2576   0.238E-01    0.115E+00
DAV:  10    -0.389172435717E+03    0.35008E-03   -0.12360E-03  2608   0.209E-01
   1 F= -.38917244E+03 E0= -.38917244E+03  d E =-.617885E-22
```

These are its levels at every point that was run.

```
 k-point     1 :       0.0000    0.0000    0.0000
  band No.  band energies     occupation
    303       2.6253      2.00000
    304       2.8983      2.00000
    305       5.1674      0.00000
    306       5.8281      0.00000
 k-point     2 :       0.5000    0.0000    0.0000
  band No.  band energies     occupation
    303       2.4531      2.00000
    304       2.9899      2.00000
    305       5.9464      0.00000
    306       6.0141      0.00000
 k-point     3 :       0.5000    0.5000    0.0000
  band No.  band energies     occupation
    303       2.6365      2.00000
    304       2.9777      2.00000
    305       5.8801      0.00000
    306       6.2815      0.00000
 k-point     4 :       0.0000    0.0000    0.5000
  band No.  band energies     occupation
    303       2.6313      2.00000
    304       2.9169      2.00000
    305       5.1721      0.00000
    306       5.2195      0.00000
 k-point     5 :       0.5000    0.0000    0.5000
  band No.  band energies     occupation
    303       2.5305      2.00000
    304       2.9861      2.00000
    305       5.8705      0.00000
    306       6.0355      0.00000
 k-point     6 :       0.5000    0.5000    0.5000
  band No.  band energies     occupation
    303       2.5069      2.00000
    304       2.9609      2.00000
    305       5.8962      0.00000
    306       6.3468      0.00000
 k-point     7 :       0.3333    0.3333    0.0000
  band No.  band energies     occupation
    303       2.5382      2.00000
    304       2.9856      2.00000
    305       5.9891      0.00000
    306       6.0620      0.00000
```

The valence top lies at (0.5, 0, 0) and the conduction bottom at Γ, so the gap is 5.1674 − 2.9899 = 2.177 eV. Among these points the least direct gap is 2.255 eV, at (0, 0, 0.5). At the same settings the hybrid thus changes the gap by +0.815 eV. Those settings, with no rVV10, a lower cutoff and fewer points, take the gap from r²SCAN+rVV10's 1.351 to 1.363 eV, which no error bar here covers. Against the gap of the spectrum's own bands, HSE06's lies 2.1775 − 1.3512 = 0.8263 eV higher. Moving all their empty levels up by that puts their least direct gap at 1.414 + 0.826 = 2.24 eV.

For an error bar both were run again on a 2×2×1 mesh. First r²SCAN, then HSE06:

```
 k-point     2 :       0.5000    0.0000    0.0000
  band No.  band energies     occupation
    303       3.0343      2.00000
    304       3.4934      2.00000
    305       5.6844      0.00000
    306       5.7184      0.00000
 k-point     5 :       0.0000    0.0000    0.5000
  band No.  band energies     occupation
    303       3.2178      2.00000
    304       3.4260      2.00000
    305       4.8528      0.00000
    306       4.9623      0.00000
```

```
 k-point     2 :       0.5000    0.0000    0.0000
  band No.  band energies     occupation
    303       2.4565      2.00000
    304       2.9929      2.00000
    305       5.9450      0.00000
    306       6.0128      0.00000
 k-point     1 :       0.0000    0.0000    0.0000
  band No.  band energies     occupation
    303       2.6292      2.00000
    304       2.9013      2.00000
    305       5.1660      0.00000
    306       5.8270      0.00000
```

Here the gaps are 4.8528 − 3.4934 = 1.359 eV and 5.1660 − 2.9929 = 2.173 eV, so the hybrid's change is +0.814 eV. HSE06's gaps on the two meshes differ by |2.1775 − 2.1731| = 0.0044 eV.

Heavy atoms' orbitals make up part of the band edges, so r²SCAN was also run with spinors and spin–orbit coupling, self-consistently on a 2×2×1 mesh with the band edges' own points added. Without the coupling it gave edges that are already printed above. These are the edges with it, where each level holds one electron.

```
 k-point     2 :       0.5000    0.0000    0.0000
  band No.  band energies     occupation
    605       3.1454      1.00000
    606       3.1454      1.00000
    607       3.5744      1.00000
    608       3.5744      1.00000
    609       5.6209      0.00000
    610       5.6209      0.00000
    611       5.6621      0.00000
    612       5.6621      0.00000
 k-point     5 :       0.0000    0.0000    0.5000
  band No.  band energies     occupation
    605       3.3142      1.00000
    606       3.3142      1.00000
    607       3.5057      1.00000
    608       3.5057      1.00000
    609       4.8364      0.00000
    610       4.8364      0.00000
    611       4.9156      0.00000
    612       4.9156      0.00000
```

The gap goes from 4.8528 − 3.4934 = 1.359 eV to 4.8364 − 3.5744 = 1.262 eV, a change of -0.097 eV. Added to HSE06's gap, that gives 2.08 eV. The spectrum below leaves the coupling out.

#### Which transitions are allowed

A transition's oscillator strength along an axis is f = ΔE |r|² / (ħ²/2m), with r the dipole between its two states, read from VASP's file WAVEDER. It is added up over degenerate levels, for one spin. ħ²/2m is 3.810 eV Å². Here and below, physical constants are CODATA's. V1 is the highest filled band and C1 the lowest empty one. Here a transition counts as allowed if f reaches 0.05 along some axis, as forbidden if it stays under 0.001, and as weak in between. These are the lowest at the points of the further run, among those from at most the 11 highest filled bands to at most the 7 lowest empty ones, with r²SCAN+rVV10's own energies.

At (-0.167, 0.167, 0.25):

| ΔE (eV) | From | To | r² along x, y, z (Å²) | f along x | f along y | f along z | Kind |
| --- | --- | --- | --- | --- | --- | --- | --- |
| 1.643 | V1 (Au d 59%, O p 16% and Ag d 12%) | C1 (Tl p 35%, O p 25% and Ag s 15%) | 0.0028, 0.0027, 0.0033 | 0.0012 | 0.0012 | 0.0014 | weak |
| 1.954 | V1 (Au d 59%, O p 16% and Ag d 12%) | C2 (O p 27%, As s 20%, O s 17% and Au d 11%) | 0.0116, 0.0044, 0.0006 | 0.0060 | 0.0022 | 0.0003 | weak |
| 1.974 | V2 (Au d 48%, Ag d 20% and O p 18%) | C1 (Tl p 35%, O p 25% and Ag s 15%) | 0.5933, 0.0025, 0.0358 | 0.3075 | 0.0013 | 0.0186 | allowed |
| 2.167 | V3 (Au d 48%, Ag d 26% and O p 14%) | C1 (Tl p 35%, O p 25% and Ag s 15%) | 0.1539, 0.0004, 0.0599 | 0.0875 | 0.0002 | 0.0341 | allowed |
| 2.273 | V4 (Ag d 32%, O p 30% and Tl s 23%) | C1 (Tl p 35%, O p 25% and Ag s 15%) | 2.5035, 0.0001, 0.0090 | 1.4936 | 0.0001 | 0.0054 | allowed |
| 2.285 | V2 (Au d 48%, Ag d 20% and O p 18%) | C2 (O p 27%, As s 20%, O s 17% and Au d 11%) | 0.0002, 0.0011, 0.0024 | 0.0001 | 0.0006 | 0.0014 | weak |
| 2.477 | V3 (Au d 48%, Ag d 26% and O p 14%) | C2 (O p 27%, As s 20%, O s 17% and Au d 11%) | 0.0919, 0.0030, 0.0006 | 0.0598 | 0.0019 | 0.0004 | allowed |
| 2.584 | V4 (Ag d 32%, O p 30% and Tl s 23%) | C2 (O p 27%, As s 20%, O s 17% and Au d 11%) | 0.0354, 0.0034, 0.0001 | 0.0240 | 0.0023 | 0.0000 | weak |
| 2.588 | V5 (Ag d 40%, O p 34% and Au d 17%) | C1 (Tl p 35%, O p 25% and Ag s 15%) | 0.0020, 0.0103, 0.0082 | 0.0014 | 0.0070 | 0.0056 | weak |
| 2.645 | V6 (Au d 42%, O p 34% and Ag d 19%) | C1 (Tl p 35%, O p 25% and Ag s 15%) | 0.0013, 0.0003, 0.0005 | 0.0009 | 0.0002 | 0.0003 | forbidden |
| 2.671 | V7 (O p 33%, Au d 33% and Ag d 29%) | C1 (Tl p 35%, O p 25% and Ag s 15%) | 0.0067, 0.0003, 0.0041 | 0.0047 | 0.0002 | 0.0029 | weak |
| 2.708 | V8 (Ag d 41%, O p 30% and Au d 25%) | C1 (Tl p 35%, O p 25% and Ag s 15%) | 0.0024, 0.0007, 0.0478 | 0.0017 | 0.0005 | 0.0339 | weak |

At (0.333, 0.333, 0):

| ΔE (eV) | From | To | r² along x, y, z (Å²) | f along x | f along y | f along z | Kind |
| --- | --- | --- | --- | --- | --- | --- | --- |
| 2.184 | V1 (Au d 55%, O p 18% and Ag d 13%) | C1 (O p 21%, Tl s 21%, Tl p 18% and Ag s 11%) | 0.0022, 0.0000, 0.1108 | 0.0013 | 0.0000 | 0.0635 | allowed |
| 2.268 | V1 (Au d 55%, O p 18% and Ag d 13%) | C2 (Tl p 24%, O p 23% and Ag s 15%) | 0.0354, 0.0000, 0.0004 | 0.0211 | 0.0000 | 0.0002 | weak |
| 2.476 | V1 (Au d 55%, O p 18% and Ag d 13%) | C3 (O p 35%, As s 16%, Au d 15% and O s 12%) | 0.0381, 0.0000, 0.0258 | 0.0247 | 0.0000 | 0.0168 | weak |
| 2.506 | V1 (Au d 55%, O p 18% and Ag d 13%) | C4 (Tl p 40%, O p 24% and O s 11%) | 0.0000, 0.1558, 0.0000 | 0.0000 | 0.1025 | 0.0000 | allowed |
| 2.554 | V2 (Au d 53%, Ag d 20% and O p 16%) | C1 (O p 21%, Tl s 21%, Tl p 18% and Ag s 11%) | 0.0000, 0.0410, 0.0000 | 0.0000 | 0.0275 | 0.0000 | weak |
| 2.638 | V2 (Au d 53%, Ag d 20% and O p 16%) | C2 (Tl p 24%, O p 23% and Ag s 15%) | 0.0000, 0.1106, 0.0000 | 0.0000 | 0.0766 | 0.0000 | allowed |
| 2.701 | V3 (Au d 30%, O p 25%, Ag d 24% and Tl s 12%) | C1 (O p 21%, Tl s 21%, Tl p 18% and Ag s 11%) | 0.0217, 0.0000, 0.0093 | 0.0154 | 0.0000 | 0.0066 | weak |
| 2.785 | V3 (Au d 30%, O p 25%, Ag d 24% and Tl s 12%) | C2 (Tl p 24%, O p 23% and Ag s 15%) | 0.6510, 0.0000, 0.0873 | 0.4759 | 0.0000 | 0.0638 | allowed |
| 2.846 | V2 (Au d 53%, Ag d 20% and O p 16%) | C3 (O p 35%, As s 16%, Au d 15% and O s 12%) | 0.0000, 0.0290, 0.0000 | 0.0000 | 0.0216 | 0.0000 | weak |
| 2.876 | V2 (Au d 53%, Ag d 20% and O p 16%) | C4 (Tl p 40%, O p 24% and O s 11%) | 0.0138, 0.0000, 0.0004 | 0.0104 | 0.0000 | 0.0003 | weak |
| 2.930 | V4 (Ag d 32%, O p 26%, Au d 18% and Tl s 17%) | C1 (O p 21%, Tl s 21%, Tl p 18% and Ag s 11%) | 0.0268, 0.0000, 0.0167 | 0.0206 | 0.0000 | 0.0129 | weak |
| 2.993 | V3 (Au d 30%, O p 25%, Ag d 24% and Tl s 12%) | C3 (O p 35%, As s 16%, Au d 15% and O s 12%) | 0.0107, 0.0000, 0.0360 | 0.0084 | 0.0000 | 0.0283 | weak |

At (0, 0, 0.5):

| ΔE (eV) | From | To | r² along x, y, z (Å²) | f along x | f along y | f along z | Kind |
| --- | --- | --- | --- | --- | --- | --- | --- |
| 1.414 | V1 (Au d 59%, O p 17% and Ag d 11%) | C1 (As s 25%, O s 23%, O p 18% and Au d 12%) | 0.0000, 0.0000, 0.0000 | 0.0000 | 0.0000 | 0.0000 | forbidden |
| 1.509 | V1 (Au d 59%, O p 17% and Ag d 11%) | C2 (Tl p 35%, O p 25% and Ag s 15%) | 0.1273, 0.0000, 0.0377 | 0.0504 | 0.0000 | 0.0149 | allowed |
| 1.618 | V2 (Au d 56%, Ag d 21% and O p 13%) | C1 (As s 25%, O s 23%, O p 18% and Au d 12%) | 0.0000, 0.2519, 0.0000 | 0.0000 | 0.1070 | 0.0000 | allowed |
| 1.712 | V2 (Au d 56%, Ag d 21% and O p 13%) | C2 (Tl p 35%, O p 25% and Ag s 15%) | 0.0000, 0.0000, 0.0000 | 0.0000 | 0.0000 | 0.0000 | forbidden |
| 1.898 | V3 (Au d 52%, Ag d 27% and O p 11%) | C1 (As s 25%, O s 23%, O p 18% and Au d 12%) | 0.2063, 0.0000, 0.0173 | 0.1028 | 0.0000 | 0.0086 | allowed |
| 1.993 | V3 (Au d 52%, Ag d 27% and O p 11%) | C2 (Tl p 35%, O p 25% and Ag s 15%) | 0.0000, 0.0000, 0.0000 | 0.0000 | 0.0000 | 0.0000 | forbidden |
| 2.040 | V4 (O p 34%, Ag d 33% and Tl s 26%) | C1 (As s 25%, O s 23%, O p 18% and Au d 12%) | 0.0000, 0.0000, 0.0000 | 0.0000 | 0.0000 | 0.0000 | forbidden |
| 2.135 | V4 (O p 34%, Ag d 33% and Tl s 26%) | C2 (Tl p 35%, O p 25% and Ag s 15%) | 3.1142, 0.0000, 0.0327 | 1.7449 | 0.0000 | 0.0183 | allowed |
| 2.297 | V5 (Ag d 61% and O p 27%) | C1 (As s 25%, O s 23%, O p 18% and Au d 12%) | 0.0000, 0.0000, 0.0000 | 0.0000 | 0.0000 | 0.0000 | forbidden |
| 2.334 | V6 (O p 40%, Ag d 36% and Au d 12%) | C1 (As s 25%, O s 23%, O p 18% and Au d 12%) | 0.0074, 0.0000, 0.0164 | 0.0045 | 0.0000 | 0.0100 | weak |
| 2.392 | V5 (Ag d 61% and O p 27%) | C2 (Tl p 35%, O p 25% and Ag s 15%) | 0.0000, 0.0535, 0.0000 | 0.0000 | 0.0336 | 0.0000 | weak |
| 2.399 | V7 (Au d 56% and O p 34%) | C1 (As s 25%, O s 23%, O p 18% and Au d 12%) | 0.0000, 0.0000, 0.0000 | 0.0000 | 0.0000 | 0.0000 | forbidden |

At Γ:

| ΔE (eV) | From | To | r² along x, y, z (Å²) | f along x | f along y | f along z | Kind |
| --- | --- | --- | --- | --- | --- | --- | --- |
| 1.522 | V1 (Au d 61%, O p 16% and Ag d 10%) | C1 (Tl p 33%, O p 24% and Ag s 16%) | 0.0000, 0.0000, 0.0000 | 0.0000 | 0.0000 | 0.0000 | forbidden |
| 1.711 | V2 (Au d 56%, Ag d 21% and O p 12%) | C1 (Tl p 33%, O p 24% and Ag s 16%) | 0.0000, 0.1195, 0.0000 | 0.0000 | 0.0537 | 0.0000 | allowed |
| 1.977 | V3 (Au d 51%, Ag d 26% and O p 12%) | C1 (Tl p 33%, O p 24% and Ag s 16%) | 0.1778, 0.0000, 0.0861 | 0.0922 | 0.0000 | 0.0447 | allowed |
| 2.030 | V1 (Au d 61%, O p 16% and Ag d 10%) | C2 (As s 28%, O s 22% and O p 22%) | 0.0852, 0.0000, 0.0109 | 0.0454 | 0.0000 | 0.0058 | weak |
| 2.066 | V1 (Au d 61%, O p 16% and Ag d 10%) | C3 (O p 32%, As s 22%, O s 17% and Au d 13%) | 0.0000, 0.0000, 0.0000 | 0.0000 | 0.0000 | 0.0000 | forbidden |
| 2.148 | V4 (Ag d 32%, O p 31% and Tl s 27%) | C1 (Tl p 33%, O p 24% and Ag s 16%) | 3.1004, 0.0000, 0.0001 | 1.7476 | 0.0000 | 0.0001 | allowed |
| 2.218 | V2 (Au d 56%, Ag d 21% and O p 12%) | C2 (As s 28%, O s 22% and O p 22%) | 0.0000, 0.0000, 0.0000 | 0.0000 | 0.0000 | 0.0000 | forbidden |
| 2.255 | V2 (Au d 56%, Ag d 21% and O p 12%) | C3 (O p 32%, As s 22%, O s 17% and Au d 13%) | 0.0000, 0.3368, 0.0000 | 0.0000 | 0.1993 | 0.0000 | allowed |
| 2.393 | V5 (Ag d 61% and O p 26%) | C1 (Tl p 33%, O p 24% and Ag s 16%) | 0.0000, 0.0000, 0.0000 | 0.0000 | 0.0000 | 0.0000 | forbidden |
| 2.466 | V6 (Au d 47%, O p 36% and Ag d 12%) | C1 (Tl p 33%, O p 24% and Ag s 16%) | 0.0000, 0.0000, 0.0000 | 0.0000 | 0.0000 | 0.0000 | forbidden |
| 2.484 | V3 (Au d 51%, Ag d 26% and O p 12%) | C2 (As s 28%, O s 22% and O p 22%) | 0.0000, 0.0000, 0.0000 | 0.0000 | 0.0000 | 0.0000 | forbidden |
| 2.489 | V7 (Au d 53% and O p 36%) | C1 (Tl p 33%, O p 24% and Ag s 16%) | 0.0004, 0.0000, 0.0643 | 0.0003 | 0.0000 | 0.0420 | weak |

The lowest transition, at (0, 0, 0.5), goes from Au d 59%, O p 17% and Ag d 11% to As s 25%, O s 23%, O p 18% and Au d 12%. It is forbidden. The lowest allowed one at the points listed lies 0.095 eV higher, at (0, 0, 0.5).

#### The spectrum

These are rows of VASP's imaginary part, every 0.1 eV and then every 0.5, on the 3×3×2 mesh, from just under the gap, before any shift.

```
  frequency dependent IMAGINARY DIELECTRIC FUNCTION (independent particle, no local field effects) density-density
     E(ev)      X         Y         Z
    1.200000    0.000000    0.000000    0.000000
    1.300000    0.000000    0.000000    0.000000
    1.400000    0.000039    0.000013    0.000018
    1.500000    0.003891    0.000632    0.001052
    1.600000    0.061399    0.004037    0.011142
    1.700000    0.155544    0.003785    0.031870
    1.800000    0.157220    0.020169    0.044082
    1.900000    0.660312    0.193298    0.055022
    2.000000    1.045024    0.289813    0.084861
    2.100000    0.723315    0.091140    0.157041
    2.200000    3.120142    0.019019    0.230614
    2.300000    4.572617    0.046961    0.228916
    2.400000    2.326956    0.079227    0.109131
    2.500000    3.613924    0.208781    0.173145
    2.600000    4.516669    0.281870    0.387418
    2.700000    3.149742    0.487848    0.527370
    2.800000    3.814390    0.552486    0.442505
    2.900000    3.089497    0.415299    0.409414
    3.000000    1.380579    0.381434    0.430106
    3.100000    1.267567    0.564362    0.643407
    3.200000    1.920801    0.901460    0.822765
    3.300000    2.580317    1.127967    0.925921
    3.400000    2.249705    0.914984    1.123482
    3.500000    2.220930    0.938674    1.372191
    3.600000    1.947701    1.629164    1.610587
    3.700000    2.226944    2.484030    1.713474
    3.800000    2.904634    2.823581    1.907426
    3.900000    3.942485    1.791414    2.469885
    4.000000    3.805877    1.453536    2.715777
    4.100000    3.078550    2.187942    3.082108
    4.200000    3.222639    3.002597    3.166796
    4.300000    3.921626    3.189304    2.782492
    4.400000    4.366298    3.614941    2.828330
    4.500000    4.059220    3.748050    2.638351
    4.600000    4.129919    3.774777    2.675523
    4.700000    3.580153    3.375892    2.627171
    4.800000    3.384701    3.118853    2.714042
    4.900000    3.217429    3.325787    3.032364
    5.000000    3.115851    3.659746    3.145887
    5.100000    3.333323    4.041868    3.246698
    5.200000    3.720319    4.106955    3.392105
    5.300000    4.539548    3.868843    3.815978
    5.400000    5.006849    3.373783    4.173174
    5.500000    4.707729    3.395597    4.246552
    5.600000    4.071180    3.636458    4.155786
    5.700000    3.721955    3.981535    4.085455
    5.800000    3.021658    3.733371    4.561039
    5.900000    3.266245    3.293547    5.562083
    6.000000    3.811541    2.962875    5.828799
    6.100000    3.245989    3.087524    5.537264
    6.200000    3.069745    3.484006    5.519391
    6.300000    3.440020    3.199792    5.301196
    6.400000    3.327169    3.012482    5.051028
    6.500000    2.911880    2.951383    5.440961
    6.600000    2.663416    2.946151    6.206693
    6.700000    2.474190    3.450369    7.172367
    6.800000    2.298973    3.130448    6.425833
    6.900000    2.372082    2.946355    5.332508
    7.000000    2.505335    2.916551    5.312109
    7.100000    2.627979    3.100837    4.839374
    7.200000    2.485804    2.957474    4.299266
    7.300000    2.595343    2.675293    4.061081
    7.400000    2.605195    2.503619    3.709277
    7.500000    2.389806    2.693151    3.502339
    7.600000    2.204560    2.646586    3.394955
    7.700000    2.172257    2.300874    3.253430
    7.800000    2.121599    2.117167    3.287664
    7.900000    2.100855    2.166158    3.262490
    8.000000    2.018603    2.273241    3.003951
    8.100000    1.987588    2.363512    2.772571
    8.200000    2.298244    2.491463    2.982164
    8.300000    2.295581    2.579628    2.879884
    8.400000    2.046697    2.497036    2.491927
    8.500000    2.120285    2.588715    2.255710
    8.600000    2.195169    2.739843    2.185273
    8.700000    2.238786    2.642611    2.216689
    8.800000    2.448213    2.423622    2.346788
    8.900000    2.612305    2.518224    2.373862
    9.000000    2.586447    2.507300    2.234394
    9.100000    3.016681    2.581833    2.305011
    9.200000    2.960581    2.721219    2.356040
    9.300000    2.807905    3.054527    2.210717
    9.400000    3.144577    3.357678    2.137807
    9.500000    3.340153    3.466372    2.262010
    9.600000    3.187555    3.331429    2.316606
    9.700000    3.004595    3.177910    2.292205
    9.800000    3.303767    3.156115    2.421486
    9.900000    3.495765    2.994905    2.587305
   10.000000    3.735080    3.237065    2.629925
   10.100000    4.016321    3.672363    2.552209
   10.200000    4.013800    3.668356    2.653006
   10.300000    3.786216    3.347559    2.814389
   10.400000    3.823788    3.438638    2.918832
   10.500000    3.917138    3.856354    2.993276
   10.600000    3.935459    4.157207    2.822945
   10.700000    3.723261    3.695584    2.676833
   10.800000    3.793694    3.310328    2.587815
   10.900000    3.883642    3.419192    2.564598
   11.000000    3.746168    3.776195    2.602205
   11.100000    3.891528    4.038513    2.745137
   11.200000    4.240675    4.033964    2.739243
   11.300000    4.017792    4.070571    2.636460
   11.400000    4.028397    4.582842    2.721980
   11.500000    4.529315    4.869187    3.039702
   12.000000    3.752760    4.303910    3.100154
   12.500000    2.836609    2.852393    3.954028
   13.000000    2.529280    2.418836    3.006049
   13.500000    2.355746    2.288572    2.715966
   14.000000    2.183912    2.344592    2.412762
   14.500000    2.093035    2.041301    1.952281
   15.000000    1.876842    1.768915    1.569545
   15.500000    1.691061    1.771418    1.494282
   16.000000    1.569997    1.613886    1.683377
   16.500000    1.892395    1.745177    1.771279
   17.000000    1.701330    1.686663    1.759830
   17.500000    1.566674    1.636027    1.744434
   18.000000    1.460921    1.506070    1.453429
   18.500000    1.383888    1.485863    1.424023
   19.000000    1.377218    1.407301    1.295741
   19.500000    1.286867    1.381784    1.246087
   20.000000    1.289087    1.360576    1.267598
   20.500000    1.360335    1.401373    1.202561
   21.000000    1.250115    1.251150    1.198085
   21.500000    1.152760    1.171193    1.138176
   22.000000    1.091316    1.108791    1.078811
   22.500000    1.077928    0.960418    1.023789
   23.000000    0.948374    0.842027    0.864841
   23.500000    0.873295    0.860992    0.911817
   24.000000    0.760119    0.813115    0.861850
```

Every transition under 30 eV was moved up by the 0.826 eV that brings the gap to HSE06's, with its dipole kept, and ε₁ was found again. That takes the mean static permittivity from 4.83 to 4.39, with principal values from 4.10 to 4.81.

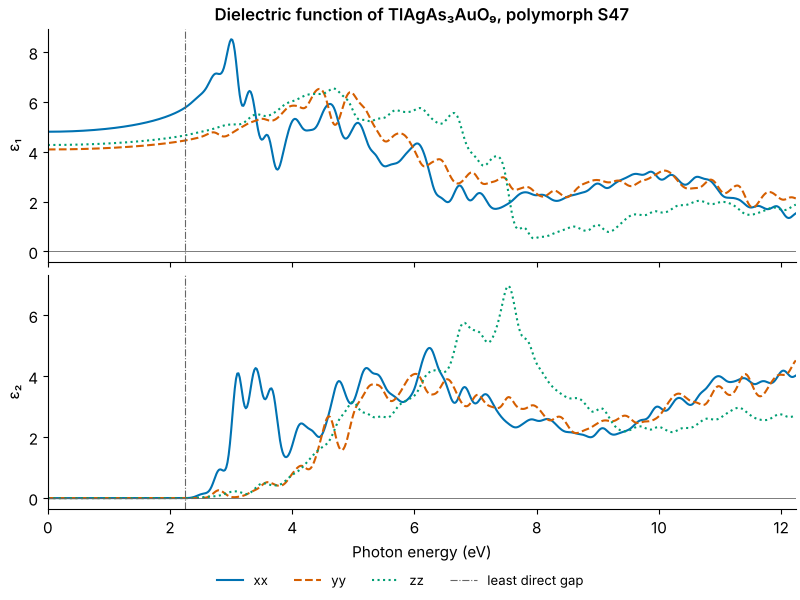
The real (top) and imaginary (bottom) diagonal parts of the dielectric tensor from independent transitions in r²SCAN+rVV10, moved up by 0.83 eV to HSE06's gap, smoothed by 0.05 eV.

The table gives the tensor that results, in the axes above, each value as a mean over 0.02 eV. The complex index is n + ik = √ε, the absorption coefficient is α = 4πk/λ, and the reflectance face on is |(√ε − 1)/(√ε + 1)|². In the table n, k and α are those of the mean of the tensor's diagonal, and R is the mean over its three principal polarisations.

| Energy (eV) | ε₁ xx | ε₁ yy | ε₁ zz | ε₁ xz | ε₂ xx | ε₂ yy | ε₂ zz | ε₂ xz | n | k | α (1/µm) | R (%) |
| --- | --- | --- | --- | --- | --- | --- | --- | --- | --- | --- | --- | --- |
| 0.0 | 4.81 | 4.10 | 4.27 | 0.01 | 0.00 | 0.00 | 0.00 | 0.00 | 2.096 | 0.000 | 0.00 | 12.5 |
| 0.5 | 4.84 | 4.11 | 4.29 | 0.01 | 0.00 | 0.00 | 0.00 | 0.00 | 2.100 | 0.000 | 0.00 | 12.6 |
| 1.0 | 4.93 | 4.15 | 4.34 | 0.01 | 0.00 | 0.00 | 0.00 | 0.00 | 2.115 | 0.000 | 0.00 | 12.8 |
| 1.3 | 5.03 | 4.20 | 4.38 | 0.01 | 0.00 | 0.00 | 0.00 | 0.00 | 2.130 | 0.000 | 0.00 | 13.0 |
| 1.4 | 5.07 | 4.21 | 4.40 | 0.01 | 0.00 | 0.00 | 0.00 | 0.00 | 2.136 | 0.000 | 0.00 | 13.1 |
| 1.5 | 5.12 | 4.23 | 4.42 | 0.01 | 0.00 | 0.00 | 0.00 | 0.00 | 2.143 | 0.000 | 0.00 | 13.2 |
| 1.6 | 5.17 | 4.25 | 4.45 | 0.01 | 0.00 | 0.00 | 0.00 | 0.00 | 2.150 | 0.000 | 0.00 | 13.3 |
| 1.7 | 5.23 | 4.28 | 4.47 | 0.01 | 0.00 | 0.00 | 0.00 | 0.00 | 2.159 | 0.000 | 0.00 | 13.4 |
| 1.8 | 5.30 | 4.30 | 4.50 | 0.00 | 0.00 | 0.00 | 0.00 | 0.00 | 2.168 | 0.000 | 0.00 | 13.6 |
| 1.9 | 5.38 | 4.33 | 4.53 | 0.00 | 0.00 | 0.00 | 0.00 | 0.00 | 2.178 | 0.000 | 0.00 | 13.7 |
| 2.0 | 5.47 | 4.36 | 4.56 | 0.00 | 0.00 | 0.00 | 0.00 | 0.00 | 2.190 | 0.000 | 0.00 | 13.9 |
| 2.1 | 5.57 | 4.40 | 4.60 | 0.00 | 0.00 | 0.00 | 0.00 | 0.00 | 2.203 | 0.000 | 0.00 | 14.1 |
| 2.2 | 5.70 | 4.43 | 4.64 | 0.00 | 0.00 | 0.00 | 0.00 | 0.00 | 2.219 | 0.000 | 0.00 | 14.3 |
| 2.3 | 5.86 | 4.48 | 4.69 | -0.01 | 0.00 | 0.00 | 0.00 | 0.00 | 2.238 | 0.000 | 0.00 | 14.5 |
| 2.4 | 6.08 | 4.53 | 4.74 | -0.03 | 0.03 | 0.00 | 0.01 | -0.01 | 2.262 | 0.003 | 0.07 | 14.9 |
| 2.5 | 6.29 | 4.59 | 4.80 | -0.03 | 0.14 | 0.00 | 0.03 | -0.05 | 2.287 | 0.012 | 0.31 | 15.2 |
| 2.6 | 6.55 | 4.69 | 4.85 | -0.02 | 0.15 | 0.01 | 0.04 | -0.07 | 2.316 | 0.014 | 0.38 | 15.6 |
| 2.7 | 7.12 | 4.82 | 4.92 | -0.03 | 0.41 | 0.13 | 0.05 | -0.12 | 2.371 | 0.041 | 1.13 | 16.4 |
| 2.8 | 7.09 | 4.69 | 5.00 | 0.14 | 1.09 | 0.31 | 0.08 | -0.25 | 2.367 | 0.104 | 2.95 | 16.4 |
| 2.9 | 7.36 | 4.59 | 5.08 | 0.37 | 0.71 | 0.14 | 0.14 | -0.02 | 2.383 | 0.069 | 2.03 | 16.5 |
| 3.0 | 8.96 | 4.74 | 5.09 | 0.26 | 1.96 | 0.02 | 0.21 | 0.26 | 2.507 | 0.146 | 4.44 | 18.1 |
| 3.1 | 7.16 | 4.89 | 5.10 | -0.01 | 4.81 | 0.04 | 0.23 | 0.35 | 2.417 | 0.350 | 11.00 | 18.5 |
| 3.2 | 5.41 | 5.03 | 5.13 | -0.22 | 2.81 | 0.07 | 0.14 | 0.14 | 2.288 | 0.220 | 7.14 | 16.3 |
| 3.3 | 6.82 | 5.17 | 5.37 | -0.09 | 3.27 | 0.17 | 0.13 | -0.08 | 2.418 | 0.246 | 8.24 | 18.0 |
| 3.4 | 5.50 | 5.24 | 5.52 | 0.14 | 4.62 | 0.27 | 0.34 | 0.11 | 2.357 | 0.369 | 12.73 | 18.5 |
| 3.5 | 4.15 | 5.36 | 5.47 | -0.24 | 3.36 | 0.42 | 0.51 | 0.33 | 2.257 | 0.317 | 11.24 | 16.9 |
| 3.6 | 5.06 | 5.25 | 5.42 | -0.39 | 3.34 | 0.56 | 0.45 | -0.13 | 2.311 | 0.313 | 11.42 | 17.1 |
| 3.7 | 3.36 | 5.25 | 5.56 | -0.09 | 3.68 | 0.45 | 0.41 | -0.24 | 2.200 | 0.345 | 12.92 | 16.9 |
| 3.8 | 3.33 | 5.44 | 5.74 | 0.04 | 1.68 | 0.38 | 0.43 | -0.12 | 2.207 | 0.187 | 7.22 | 14.8 |
| 3.9 | 4.52 | 5.75 | 5.95 | -0.06 | 1.24 | 0.50 | 0.59 | -0.01 | 2.331 | 0.167 | 6.59 | 16.2 |
| 4.0 | 5.35 | 5.86 | 6.02 | -0.08 | 1.68 | 0.82 | 0.77 | -0.20 | 2.408 | 0.226 | 9.18 | 17.5 |
| 4.1 | 5.26 | 5.85 | 6.12 | 0.10 | 2.49 | 1.05 | 0.88 | -0.09 | 2.416 | 0.305 | 12.67 | 18.1 |
| 4.2 | 4.80 | 5.67 | 6.26 | -0.04 | 2.39 | 1.04 | 1.08 | -0.05 | 2.383 | 0.316 | 13.46 | 17.7 |
| 4.3 | 4.90 | 6.09 | 6.32 | 0.01 | 2.27 | 0.89 | 1.32 | -0.14 | 2.422 | 0.308 | 13.44 | 18.2 |
| 4.4 | 4.92 | 6.54 | 6.32 | 0.05 | 2.01 | 1.42 | 1.53 | -0.06 | 2.458 | 0.337 | 15.02 | 18.6 |
| 4.5 | 5.64 | 6.53 | 6.31 | -0.06 | 2.05 | 2.18 | 1.69 | -0.13 | 2.514 | 0.392 | 17.90 | 19.6 |
| 4.6 | 5.96 | 5.70 | 6.45 | 0.09 | 2.74 | 2.91 | 1.82 | -0.22 | 2.507 | 0.497 | 23.16 | 20.2 |
| 4.7 | 5.81 | 4.88 | 6.60 | 0.14 | 3.70 | 2.09 | 2.29 | -0.09 | 2.462 | 0.547 | 26.06 | 19.9 |
| 4.8 | 4.68 | 5.56 | 6.28 | 0.06 | 3.90 | 1.44 | 2.70 | -0.11 | 2.411 | 0.556 | 27.03 | 19.7 |
| 4.9 | 4.45 | 6.38 | 6.15 | 0.18 | 3.18 | 1.87 | 2.92 | -0.19 | 2.441 | 0.544 | 27.04 | 19.8 |
| 5.0 | 5.03 | 6.38 | 5.59 | 0.29 | 3.07 | 2.85 | 3.27 | 0.00 | 2.461 | 0.622 | 31.53 | 20.4 |
| 5.1 | 5.25 | 5.93 | 5.23 | 0.11 | 3.79 | 3.17 | 2.84 | 0.08 | 2.434 | 0.671 | 34.71 | 20.5 |
| 5.2 | 4.55 | 5.75 | 5.30 | 0.08 | 4.40 | 3.52 | 2.82 | 0.02 | 2.399 | 0.746 | 39.34 | 21.0 |
| 5.3 | 3.99 | 5.18 | 5.20 | 0.02 | 4.06 | 3.77 | 2.66 | -0.11 | 2.315 | 0.755 | 40.56 | 20.1 |
| 5.4 | 3.79 | 4.83 | 5.36 | 0.26 | 4.14 | 3.74 | 2.67 | -0.15 | 2.291 | 0.767 | 42.00 | 20.1 |
| 5.5 | 3.34 | 4.36 | 5.33 | 0.26 | 3.71 | 3.52 | 2.68 | 0.06 | 2.213 | 0.746 | 41.59 | 19.1 |
| 5.6 | 3.50 | 4.50 | 5.54 | 0.16 | 3.42 | 3.13 | 2.63 | 0.01 | 2.232 | 0.685 | 38.89 | 18.5 |
| 5.7 | 3.51 | 4.74 | 5.71 | 0.34 | 3.31 | 3.28 | 2.95 | -0.04 | 2.268 | 0.701 | 40.49 | 19.0 |
| 5.8 | 3.73 | 4.75 | 5.60 | 0.40 | 3.10 | 3.57 | 3.14 | 0.29 | 2.282 | 0.717 | 42.14 | 19.1 |
| 5.9 | 4.03 | 4.51 | 5.59 | 0.08 | 3.26 | 3.96 | 3.24 | 0.42 | 2.299 | 0.759 | 45.38 | 19.8 |
| 6.0 | 4.31 | 4.08 | 5.66 | -0.11 | 3.51 | 4.09 | 3.33 | 0.27 | 2.304 | 0.791 | 48.11 | 20.4 |
| 6.1 | 4.32 | 3.49 | 5.81 | -0.15 | 4.34 | 4.02 | 3.69 | 0.03 | 2.302 | 0.872 | 53.92 | 21.3 |
| 6.2 | 3.65 | 3.40 | 5.56 | 0.10 | 4.91 | 3.43 | 4.11 | -0.11 | 2.248 | 0.923 | 57.98 | 21.3 |
| 6.3 | 2.55 | 3.60 | 5.29 | 0.30 | 4.93 | 3.40 | 4.18 | 0.12 | 2.175 | 0.959 | 61.23 | 21.4 |
| 6.4 | 2.20 | 3.76 | 5.10 | 0.12 | 4.13 | 3.50 | 4.22 | 0.37 | 2.132 | 0.926 | 60.06 | 20.5 |
| 6.5 | 2.00 | 3.51 | 5.20 | -0.11 | 3.92 | 3.94 | 4.08 | 0.31 | 2.112 | 0.943 | 62.10 | 20.7 |
| 6.6 | 1.99 | 2.92 | 5.55 | -0.24 | 3.19 | 3.85 | 4.42 | 0.17 | 2.081 | 0.918 | 61.39 | 19.9 |
| 6.7 | 2.70 | 2.68 | 5.57 | -0.23 | 3.11 | 3.39 | 5.28 | -0.15 | 2.122 | 0.925 | 62.78 | 19.7 |
| 6.8 | 2.54 | 2.84 | 4.61 | 0.16 | 3.78 | 3.02 | 5.88 | -0.26 | 2.087 | 1.013 | 69.80 | 20.5 |
| 6.9 | 1.92 | 3.19 | 4.01 | 0.38 | 3.39 | 3.02 | 5.57 | 0.06 | 2.008 | 0.995 | 69.59 | 19.9 |
| 7.0 | 2.28 | 3.13 | 3.82 | 0.25 | 3.01 | 3.44 | 5.50 | 0.28 | 2.014 | 0.990 | 70.21 | 19.6 |
| 7.1 | 2.39 | 2.67 | 3.41 | 0.21 | 3.36 | 3.30 | 5.41 | 0.39 | 1.967 | 1.022 | 73.58 | 19.8 |
| 7.2 | 1.91 | 2.74 | 3.53 | -0.10 | 3.45 | 3.02 | 5.01 | 0.60 | 1.927 | 0.993 | 72.49 | 19.1 |
| 7.3 | 1.69 | 2.80 | 3.83 | -0.38 | 3.01 | 2.99 | 5.34 | 0.26 | 1.931 | 0.978 | 72.37 | 18.9 |
| 7.4 | 1.73 | 2.93 | 3.84 | -0.18 | 2.72 | 2.91 | 5.95 | 0.12 | 1.953 | 0.989 | 74.16 | 18.9 |
| 7.5 | 1.87 | 3.00 | 3.06 | -0.23 | 2.50 | 3.33 | 7.07 | 0.15 | 1.961 | 1.096 | 83.34 | 20.3 |
| 7.6 | 2.02 | 2.42 | 1.29 | -0.19 | 2.34 | 3.24 | 6.78 | 0.10 | 1.796 | 1.147 | 88.37 | 20.4 |
| 7.7 | 2.29 | 2.52 | 0.78 | -0.25 | 2.32 | 2.94 | 5.56 | 0.14 | 1.721 | 1.048 | 81.79 | 19.2 |
| 7.8 | 2.39 | 2.58 | 1.10 | -0.31 | 2.48 | 2.90 | 5.24 | 0.02 | 1.746 | 1.013 | 80.11 | 18.7 |
| 7.9 | 2.33 | 2.57 | 0.51 | -0.29 | 2.62 | 3.07 | 5.03 | -0.08 | 1.704 | 1.048 | 83.90 | 19.6 |
| 8.0 | 2.23 | 2.29 | 0.57 | -0.19 | 2.53 | 3.01 | 4.36 | -0.19 | 1.644 | 1.003 | 81.32 | 18.4 |
| 8.1 | 2.31 | 2.17 | 0.57 | -0.08 | 2.56 | 2.78 | 4.13 | -0.14 | 1.622 | 0.973 | 79.88 | 17.8 |
| 8.2 | 2.16 | 2.31 | 0.64 | -0.08 | 2.62 | 2.50 | 3.77 | -0.13 | 1.601 | 0.926 | 76.99 | 16.8 |
| 8.3 | 2.01 | 2.49 | 0.74 | -0.06 | 2.45 | 2.64 | 3.57 | -0.14 | 1.601 | 0.903 | 75.93 | 16.3 |
| 8.4 | 2.06 | 2.28 | 0.84 | 0.04 | 2.24 | 2.70 | 3.42 | -0.19 | 1.582 | 0.882 | 75.05 | 15.6 |
| 8.5 | 2.22 | 2.12 | 0.92 | 0.14 | 2.16 | 2.41 | 3.28 | -0.06 | 1.565 | 0.836 | 72.00 | 14.7 |
| 8.6 | 2.25 | 2.37 | 1.03 | 0.09 | 2.16 | 2.12 | 3.28 | 0.03 | 1.586 | 0.794 | 69.22 | 14.1 |
| 8.7 | 2.35 | 2.64 | 0.93 | 0.06 | 2.10 | 2.15 | 3.29 | 0.07 | 1.606 | 0.782 | 68.92 | 14.3 |
| 8.8 | 2.38 | 2.74 | 0.80 | -0.04 | 2.06 | 2.25 | 3.09 | 0.15 | 1.602 | 0.770 | 68.69 | 14.3 |
| 8.9 | 2.58 | 2.85 | 0.92 | -0.15 | 1.96 | 2.32 | 2.79 | 0.05 | 1.626 | 0.725 | 65.42 | 13.7 |
| 9.0 | 2.79 | 2.88 | 1.15 | -0.11 | 2.20 | 2.47 | 2.92 | -0.06 | 1.683 | 0.751 | 68.46 | 14.3 |
| 9.1 | 2.55 | 2.81 | 0.85 | -0.04 | 2.34 | 2.57 | 2.96 | -0.07 | 1.646 | 0.798 | 73.58 | 15.0 |
| 9.2 | 2.56 | 2.75 | 0.76 | 0.00 | 2.09 | 2.52 | 2.58 | -0.06 | 1.606 | 0.746 | 69.54 | 13.9 |
| 9.3 | 2.78 | 2.86 | 0.94 | 0.01 | 2.09 | 2.55 | 2.30 | -0.01 | 1.640 | 0.704 | 66.41 | 13.2 |
| 9.4 | 2.89 | 2.82 | 1.18 | -0.04 | 2.17 | 2.71 | 2.20 | 0.01 | 1.671 | 0.706 | 67.26 | 13.1 |
| 9.5 | 3.01 | 2.62 | 1.40 | -0.05 | 2.23 | 2.70 | 2.19 | -0.07 | 1.684 | 0.704 | 67.81 | 13.0 |
| 9.6 | 3.14 | 2.64 | 1.50 | 0.03 | 2.40 | 2.46 | 2.32 | -0.05 | 1.708 | 0.701 | 68.23 | 13.1 |
| 9.7 | 3.07 | 2.84 | 1.47 | 0.01 | 2.59 | 2.49 | 2.38 | 0.00 | 1.726 | 0.720 | 70.81 | 13.6 |
| 9.8 | 3.12 | 2.87 | 1.44 | -0.03 | 2.55 | 2.52 | 2.27 | -0.03 | 1.726 | 0.708 | 70.36 | 13.4 |
| 9.9 | 3.26 | 3.02 | 1.63 | 0.01 | 2.91 | 2.55 | 2.25 | -0.04 | 1.777 | 0.723 | 72.53 | 13.9 |
| 10.0 | 2.87 | 3.17 | 1.58 | -0.01 | 3.04 | 2.67 | 2.37 | -0.03 | 1.767 | 0.762 | 77.24 | 14.5 |
| 10.1 | 2.90 | 3.28 | 1.55 | 0.03 | 2.81 | 2.97 | 2.25 | -0.07 | 1.774 | 0.755 | 77.24 | 14.4 |
| 10.2 | 3.14 | 3.15 | 1.68 | 0.05 | 3.02 | 3.27 | 2.15 | -0.01 | 1.806 | 0.779 | 80.55 | 14.8 |
| 10.3 | 2.92 | 2.86 | 1.86 | 0.04 | 3.33 | 3.46 | 2.22 | -0.01 | 1.800 | 0.834 | 87.08 | 15.5 |
| 10.4 | 2.65 | 2.57 | 1.85 | 0.03 | 3.24 | 3.38 | 2.32 | -0.02 | 1.755 | 0.850 | 89.61 | 15.5 |
| 10.5 | 2.73 | 2.51 | 1.90 | 0.09 | 3.01 | 3.19 | 2.29 | -0.03 | 1.743 | 0.812 | 86.37 | 14.8 |
| 10.6 | 3.05 | 2.55 | 2.02 | 0.13 | 3.19 | 3.16 | 2.38 | 0.06 | 1.789 | 0.813 | 87.33 | 15.2 |
| 10.7 | 2.92 | 2.57 | 2.04 | 0.08 | 3.50 | 3.04 | 2.54 | 0.12 | 1.795 | 0.844 | 91.53 | 15.7 |
| 10.8 | 2.92 | 2.89 | 1.91 | 0.01 | 3.64 | 3.12 | 2.64 | 0.13 | 1.820 | 0.861 | 94.20 | 16.3 |
| 10.9 | 2.71 | 2.88 | 1.90 | -0.03 | 3.96 | 3.57 | 2.56 | 0.13 | 1.828 | 0.919 | 101.58 | 17.2 |
| 11.0 | 2.34 | 2.44 | 1.99 | -0.10 | 4.04 | 3.74 | 2.62 | 0.07 | 1.788 | 0.969 | 108.09 | 17.8 |
| 11.1 | 2.14 | 2.30 | 1.99 | -0.07 | 3.82 | 3.40 | 2.77 | -0.02 | 1.747 | 0.954 | 107.33 | 17.3 |
| 11.2 | 2.16 | 2.55 | 1.89 | 0.03 | 3.82 | 3.38 | 2.89 | -0.01 | 1.763 | 0.953 | 108.20 | 17.4 |
| 11.3 | 2.11 | 2.72 | 1.72 | 0.05 | 3.87 | 3.71 | 3.00 | 0.08 | 1.779 | 0.991 | 113.56 | 18.3 |
| 11.4 | 1.91 | 2.28 | 1.49 | -0.01 | 3.98 | 4.18 | 2.89 | 0.14 | 1.738 | 1.060 | 122.44 | 19.3 |
| 11.5 | 1.72 | 1.72 | 1.46 | -0.09 | 3.79 | 3.85 | 2.71 | 0.13 | 1.651 | 1.046 | 121.88 | 18.6 |
| 11.6 | 1.86 | 1.83 | 1.52 | -0.16 | 3.72 | 3.36 | 2.59 | 0.11 | 1.644 | 0.981 | 115.39 | 17.2 |
| 11.7 | 1.77 | 2.25 | 1.61 | -0.20 | 3.88 | 3.34 | 2.56 | -0.02 | 1.679 | 0.971 | 115.10 | 17.2 |
| 11.8 | 1.66 | 2.43 | 1.73 | -0.10 | 3.77 | 3.69 | 2.57 | -0.10 | 1.703 | 0.981 | 117.31 | 17.6 |
| 11.9 | 1.86 | 2.30 | 1.78 | -0.04 | 3.81 | 3.99 | 2.71 | -0.07 | 1.733 | 1.011 | 121.95 | 18.3 |
| 12.0 | 1.71 | 2.06 | 1.66 | 0.02 | 4.22 | 4.08 | 2.78 | -0.07 | 1.721 | 1.073 | 130.48 | 19.4 |
| 12.1 | 1.27 | 2.12 | 1.67 | 0.03 | 4.12 | 4.02 | 2.65 | 0.06 | 1.682 | 1.069 | 131.15 | 19.2 |
| 12.2 | 1.48 | 2.20 | 1.85 | -0.11 | 3.91 | 4.44 | 2.68 | 0.08 | 1.725 | 1.066 | 131.77 | 19.3 |
| 12.5 | 0.56 | 0.96 | 1.46 | 0.06 | 4.47 | 5.15 | 3.01 | -0.33 | 1.631 | 1.291 | 163.62 | 23.7 |
| 13.0 | -0.31 | -0.47 | 1.46 | -0.19 | 3.50 | 3.94 | 3.83 | 0.11 | 1.413 | 1.330 | 175.23 | 26.5 |
| 13.5 | 0.05 | -0.33 | 0.19 | -0.02 | 2.49 | 2.47 | 4.28 | -0.02 | 1.236 | 1.247 | 170.63 | 24.9 |
| 14.0 | 0.18 | 0.20 | -0.01 | -0.09 | 2.39 | 2.31 | 2.54 | -0.09 | 1.128 | 1.070 | 151.82 | 20.5 |
| 14.5 | 0.07 | 0.28 | 0.25 | -0.03 | 2.46 | 2.20 | 2.65 | -0.07 | 1.150 | 1.060 | 155.75 | 19.9 |
| 15.0 | 0.04 | -0.01 | -0.22 | -0.05 | 2.07 | 2.17 | 2.21 | 0.05 | 1.021 | 1.052 | 159.95 | 21.3 |
| 15.5 | 0.00 | 0.01 | -0.08 | 0.05 | 1.87 | 2.00 | 1.86 | -0.09 | 0.972 | 0.983 | 154.43 | 19.9 |
| 16.0 | 0.18 | 0.31 | 0.25 | 0.06 | 1.82 | 1.87 | 1.52 | 0.03 | 1.000 | 0.869 | 140.90 | 15.9 |
| 16.5 | 0.18 | 0.18 | 0.49 | -0.02 | 1.73 | 1.71 | 1.54 | 0.01 | 0.992 | 0.837 | 139.92 | 15.0 |
| 17.0 | 0.42 | 0.41 | 0.42 | -0.02 | 1.56 | 1.61 | 1.75 | -0.03 | 1.026 | 0.798 | 137.53 | 13.4 |
| 17.5 | 0.22 | 0.29 | 0.39 | -0.02 | 1.69 | 1.75 | 1.76 | -0.02 | 1.014 | 0.854 | 151.54 | 15.3 |
| 18.0 | 0.18 | 0.19 | 0.25 | 0.04 | 1.61 | 1.66 | 1.86 | -0.03 | 0.982 | 0.871 | 158.94 | 16.2 |
| 18.5 | 0.11 | 0.15 | -0.02 | 0.02 | 1.49 | 1.50 | 1.66 | 0.00 | 0.904 | 0.858 | 160.96 | 17.1 |
| 19.0 | 0.21 | 0.20 | 0.12 | -0.03 | 1.44 | 1.47 | 1.43 | 0.00 | 0.903 | 0.800 | 154.06 | 15.3 |
| 19.5 | 0.24 | 0.18 | 0.07 | -0.01 | 1.52 | 1.50 | 1.48 | -0.04 | 0.913 | 0.820 | 162.05 | 15.7 |
| 20.0 | 0.23 | 0.18 | 0.13 | 0.06 | 1.48 | 1.47 | 1.31 | -0.07 | 0.897 | 0.791 | 160.41 | 15.1 |
| 20.5 | 0.19 | 0.13 | 0.15 | 0.03 | 1.35 | 1.38 | 1.26 | 0.02 | 0.866 | 0.769 | 159.86 | 15.0 |
| 21.0 | 0.16 | 0.09 | 0.11 | 0.02 | 1.27 | 1.39 | 1.19 | 0.03 | 0.840 | 0.765 | 162.86 | 15.4 |
| 21.5 | 0.01 | -0.04 | 0.12 | -0.06 | 1.31 | 1.28 | 1.16 | 0.04 | 0.800 | 0.781 | 170.29 | 16.9 |
| 22.0 | 0.01 | -0.07 | 0.13 | 0.00 | 1.27 | 1.20 | 1.15 | -0.01 | 0.785 | 0.770 | 171.76 | 17.0 |
| 22.5 | -0.01 | -0.03 | 0.09 | -0.04 | 1.09 | 1.11 | 1.21 | 0.02 | 0.758 | 0.748 | 170.63 | 17.0 |
| 23.0 | 0.01 | -0.10 | -0.02 | -0.05 | 1.09 | 1.03 | 1.08 | -0.02 | 0.717 | 0.743 | 173.16 | 18.1 |
| 23.5 | -0.10 | -0.07 | -0.11 | 0.01 | 1.01 | 0.95 | 0.98 | -0.02 | 0.668 | 0.734 | 174.71 | 19.5 |
| 24.0 | -0.07 | 0.02 | -0.01 | 0.06 | 0.88 | 0.86 | 0.83 | -0.02 | 0.647 | 0.663 | 161.21 | 17.9 |
| 24.5 | -0.10 | -0.05 | -0.04 | 0.00 | 0.83 | 0.86 | 0.88 | 0.01 | 0.631 | 0.678 | 168.44 | 19.1 |
| 25.0 | -0.07 | -0.05 | -0.12 | 0.03 | 0.69 | 0.79 | 0.80 | 0.01 | 0.585 | 0.648 | 164.18 | 20.2 |

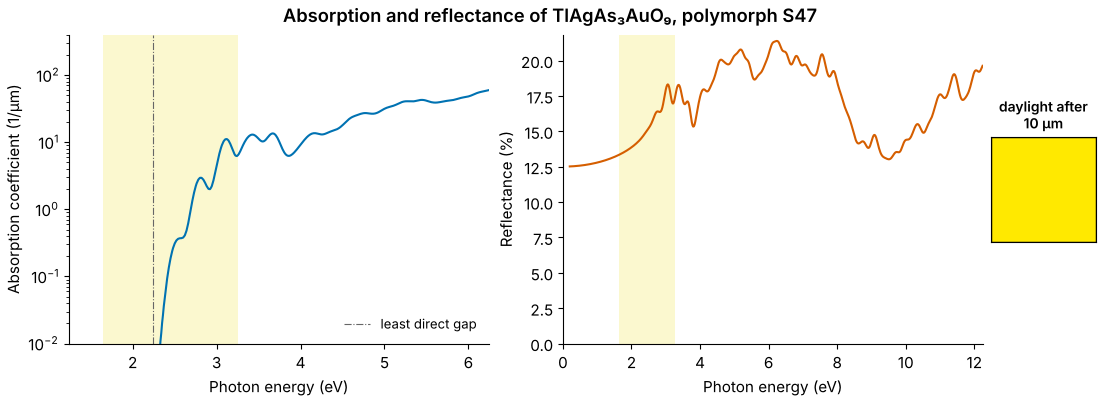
The absorption coefficient of the mean permittivity (left), and the reflectance face on as a mean over polarisations, smoothed by 0.05 eV (middle), moved up by 0.83 eV to HSE06's gap. Yellow marks the visible range. The square is the colour of daylight after 10 µm of the crystal, with no loss to reflection.

Daylight that has passed 10 µm of the crystal has the CIELAB coordinates L* 93, a* -4, b* 132, which is yellow. With no shift it has L* 0, a* 1, b* 0, which is black. Daylight and the eye are the CIE's standards, D65 and the observer of 1931.

These are the most prominent peaks of the mean ε₂ between bands below 12 eV, after smoothing by 0.1 eV. The shares are those of the transitions within 0.25 eV of each, by the shells on which they start and end.

| Energy (eV) | ε₂ | Largest shares |
| --- | --- | --- |
| 3.46 | 1.51 | Ag d → Tl p 9% and Au d → Tl p 8% |
| 6.26 | 4.10 | O p → O p 14%, Au d → O p 9% and Ag d → O p 8% |

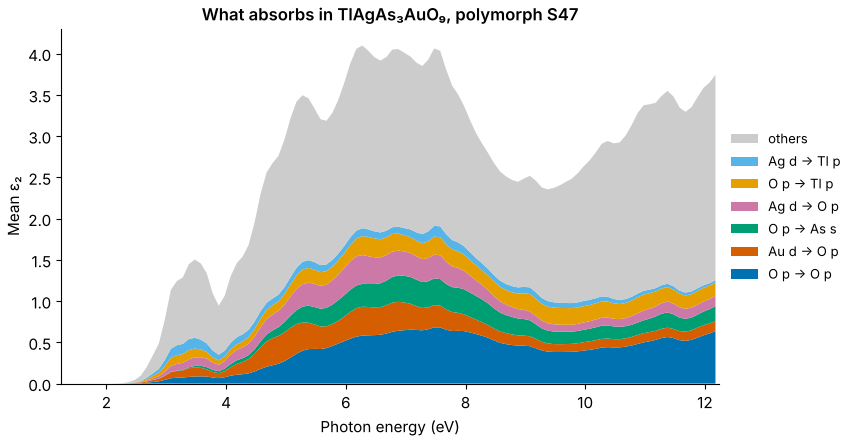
The mean ε₂, moved up by 0.83 eV to HSE06's gap, smoothed by 0.1 eV and split by the shells on which its transitions start and end. The shares are those at the coarser mesh's points, by the states' weights in the atoms' spheres.

#### Energy loss and films

A fast electron loses energy in proportion to −Im(1/ε), which peaks at a plasmon, where ε₁ passes through zero. A peak at which ε₁ stays far from zero comes from transitions between bands, and the main plasmon can lie above the range shown. Local fields, which are left out, move such peaks, and transitions above 30 eV count here only by their static part. The curve is highest near the end of its range, and isn't reliable there, since local fields can damp such a rise strongly and the calculated bands are running out.

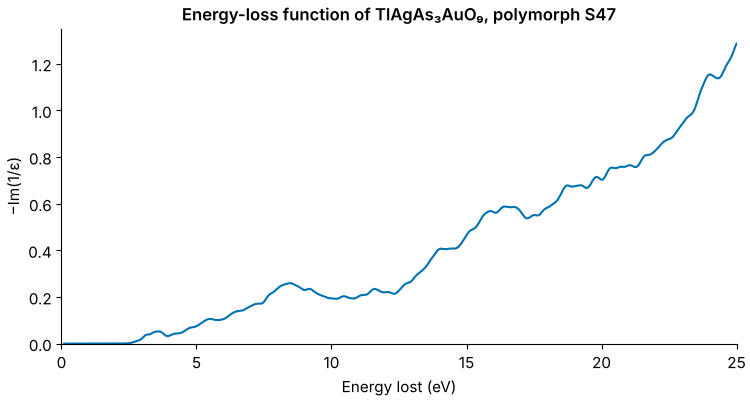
The loss function of the mean permittivity, as fast electrons would see it at small angles, moved up by 0.83 eV to HSE06's gap, smoothed by 0.1 eV.

A free-standing film of thickness d passes the share |(1 − r²) e^(iδ) / (1 − r² e^(2iδ))|² of the light, with r = (√ε − 1)/(√ε + 1) and δ = 2π √ε d/λ. The table gives it in %, for the mean permittivity.

| Wavelength (nm) | 50 nm | 200 nm | 1000 nm |
| --- | --- | --- | --- |
| 193 | 3.7 | 0.0 | 0.0 |
| 248 | 15.1 | 0.1 | 0.0 |
| 355 | 37.8 | 7.1 | 0.0 |
| 405 | 36.9 | 10.5 | 0.0 |
| 486 | 53.0 | 83.5 | 40.5 |
| 589 | 60.5 | 56.6 | 56.7 |
| 656 | 64.5 | 64.9 | 62.2 |
| 1064 | 81.0 | 80.7 | 99.9 |
| 1550 | 89.7 | 60.4 | 71.6 |
| 2500 | 95.7 | 66.7 | 68.0 |

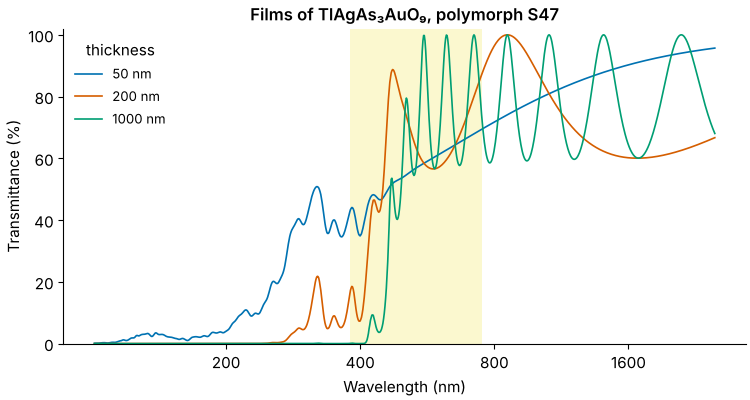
The transmittance of free-standing films of fine grains, with their interference fringes, moved up by 0.83 eV to HSE06's gap. Yellow marks the visible range.

#### Refractive index

Under the gap the principal indices are the roots of the tensor's eigenvalues, and the birefringence is the greatest less the least. The lattice's part, which lowers the index in the infrared, is left out.

| Wavelength (nm) | Least | Middle | Greatest | Mean | Birefringence |
| --- | --- | --- | --- | --- | --- |
| 589 | 2.097 | 2.145 | 2.362 | 2.201 | 0.265 |
| 656 | 2.080 | 2.127 | 2.317 | 2.175 | 0.237 |
| 1064 | 2.043 | 2.088 | 2.232 | 2.121 | 0.189 |
| 1550 | 2.033 | 2.077 | 2.210 | 2.107 | 0.178 |
| 2500 | 2.027 | 2.071 | 2.199 | 2.099 | 0.172 |
| 5000 | 2.025 | 2.068 | 2.194 | 2.096 | 0.170 |

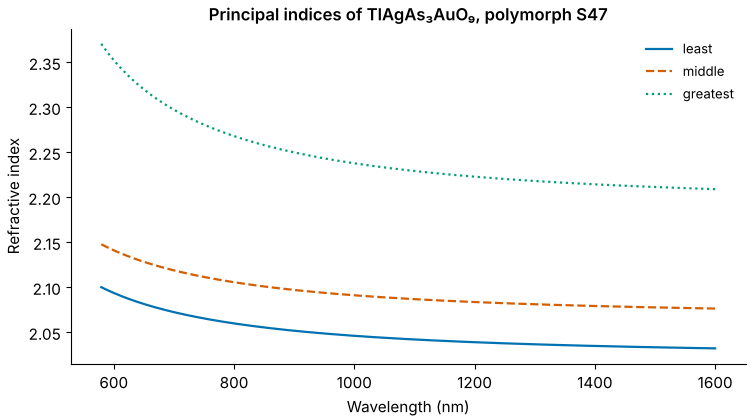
The three principal refractive indices where the crystal doesn't absorb by direct transitions, moved up by 0.83 eV to HSE06's gap. The lattice's part is left out.

Up to 1.68 eV the mean permittivity fits Sellmeier's form n² = 2.9923 + 1.4000 λ²/(λ² − 0.08519), with λ in µm, and misses by 8.2e-05 as a root mean square. From it come the group index, n − λ dn/dλ, and the dispersion of the group velocity, λ³/(2πc²) d²n/dλ². The lattice's part, which turns the dispersion negative in the infrared, is left out.

| Wavelength (nm) | Index | Group index | Dispersion (fs²/mm) |
| --- | --- | --- | --- |
| 1064 | 2.123 | 2.181 | 361 |
| 1550 | 2.108 | 2.133 | 218 |
| 2500 | 2.100 | 2.110 | 126 |

#### Excitons

The gap is indirect, so this is the exciton between the two band edges, and not the one that light makes directly. The band structure's run gave the edges' curvatures along x, y and z, as inverse masses in units of the free electron's: 0.352, -0.052, 0.278 for holes and 2.635, 2.236, 2.898 for electrons. Their means are 0.193 and 2.590, so the reduced mass is μ = 1/(0.193 + 2.590) = 0.359. With the electronic permittivity ε = 4.39, the hydrogen model binds an exciton by 13.606 eV × μ/ε² = 253 meV, at a radius of 0.529 Å × ε/μ = 6.5 Å. That radius is under 8 Å, the least at which the model is trusted here, so the number only says that the exciton is tightly bound.

#### As a solar absorber

A film of thickness d with a mirror behind it absorbs the share 1 − exp(−2αd) of each energy in the standard spectrum AM1.5G (ASTM G173, 1000 W/m²), which gives its short-circuit current J. Its dark current is taken as the emission of a perfect absorber with its gap of 2.1775 eV, without spin–orbit coupling, at 300 K: J₀ = 2πq (kT)³ (x² + 2x + 2) exp(−x)/(h³c²) = 5.22e-31 mA/cm², with q the electron's charge and x the gap over kT. So a weak edge lowers the current, and isn't allowed to raise the open-circuit voltage, V = kT ln(J/J₀ + 1)/q. The efficiency is the greatest power on the diode's curve, J × V × the fill factor, over the sunlight's. All the sunlight above the gap would give 11.0 mA/cm² and 19.1%, which is Shockley and Queisser's limit. Defects, reflection and transport are left out.

| Thickness (nm) | J (mA/cm²) | Share of the light above the gap (%) | V (V) | Fill factor | Efficiency (%) |
| --- | --- | --- | --- | --- | --- |
| 50 | 1.70 | 15 | 1.816 | 0.926 | 2.9 |
| 100 | 2.61 | 24 | 1.827 | 0.926 | 4.4 |
| 200 | 3.58 | 32 | 1.836 | 0.927 | 6.1 |
| 500 | 4.83 | 44 | 1.843 | 0.927 | 8.3 |
| 1000 | 5.73 | 52 | 1.848 | 0.927 | 9.8 |
| 2000 | 6.59 | 60 | 1.851 | 0.927 | 11.3 |
| 5000 | 7.52 | 68 | 1.855 | 0.927 | 12.9 |

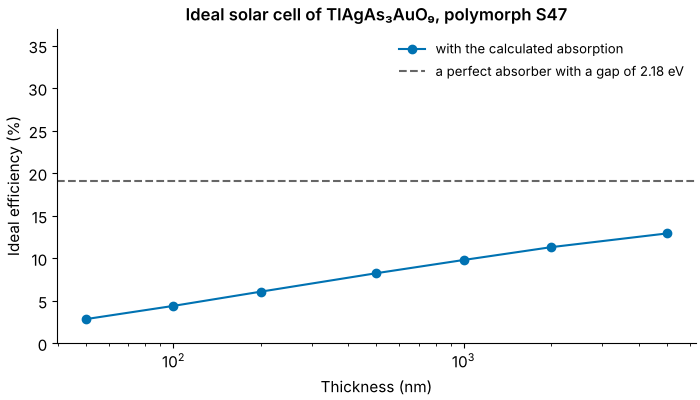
An ideal solar cell's efficiency against the film's thickness, with two passes of the light and a perfect absorber's dark current.

#### Error bars

Each value was found again from the coarser mesh's spectrum, and with the gap raised by its own error bar. Its error bar is the root of the sum of the two changes' squares. That covers the sampling of the Brillouin zone alone. The last column has each value with r²SCAN+rVV10's own gap, and so shows how much it hangs on the functional. Neither covers excitons, local fields or the lattice's motion.

|  | Finer mesh | Coarser mesh | Gap raised by its error bar | ± | With no shift |
| --- | --- | --- | --- | --- | --- |
| Mean electronic permittivity after the shift | 4.392 | 4.353 | 4.390 | 0.039 | 4.832 |
| Least principal permittivity | 4.095 | 4.100 | 4.094 | 0.005 | 4.449 |
| Greatest principal permittivity | 4.807 | 4.779 | 4.804 | 0.028 | 5.388 |
| Mean index at 589 nm | 2.2011 | 2.1883 | 2.2003 | 0.0128 | – |
| Birefringence at 589 nm without local fields | 0.2646 | 0.2547 | 0.2639 | 0.0099 | – |
| Energy at which absorption first reaches 1 per µm (eV) | 2.692 | 2.935 | 2.696 | 0.243 | 1.891 |
| Absorption 0.5 eV above the least direct gap (1/µm) | 1.98 | 0.48 | 1.98 | 1.50 | 1.35 |
| Absorption 1 eV above the least direct gap (1/µm) | 6.19 | 17.02 | 6.25 | 10.83 | 4.53 |
| Ideal solar efficiency of a 500 nm film (%) | 8.25 | 5.01 | 8.20 | 3.24 | 17.39 |
| Ideal solar efficiency of a 2 µm film (%) | 11.31 | 7.27 | 11.25 | 4.04 | 21.99 |
| Solar limit of a perfect absorber with the same gap (%) | 19.05 | 19.05 | 18.96 | 0.09 | 33.66 |
| Reflectance at 589 nm (%) | 14.07 | 13.88 | 14.06 | 0.19 | 17.55 |

The error bar of HSE06's gaps is the 0.0044 eV between its two meshes, and covers the mesh alone.

#### Limits

The least gap is 0.06 eV under the least direct one, and absorption between the two, which needs a phonon, is left out.

The shift rests on HSE06. Another hybrid can give another gap, which the error bars don't cover.

The exciton's radius is too small for the hydrogen model, so its binding is only a rough size.

Local fields differ between the axes, so they can change the birefringence by far more than its error bar here. A self-consistent response to a field includes them, and this spectrum doesn't.

Gaussians at a few k-points give the absorption just above the edge as separate bumps, and what they spill under the least direct gap is cut from ε₂ but kept in ε₁. So the onset and any thin film's efficiency are rough.



Further known sources of error: the limited number of empty bands.

## Carrier masses of TlAgAs3AuO9 (S47)

The bands are VASP's, in r²SCAN, with a Hubbard U where the polymorph has one.

The values are those of state S47, which stands for the polymorph.

### The bands

The cell, in Å, is the one relaxed in r²SCAN+rVV10, with 60 atoms. Tensors below are in its Cartesian frame, directions in square brackets are the nearest short multiples of its vectors, within 8°, and k-points are fractions of its reciprocal vectors.

```
    7.3031    -4.2103     0.0211
    7.3031     4.2103     0.0210
   -0.5087     0.0000    12.9834
```

The density was found in r²SCAN without spin–orbit coupling, in VASP, with plane waves to 500 eV on a 4×4×2 mesh. rVV10, which serves the forces, is left out.

VASP printed these iterations, with the energy, its change and the residuals:

```
       N       E                     dE             d eps       ncg     rms          rms(c)
DAV:   1    -0.943958309285E+03   -0.94396E+03   -0.13203E+01 13896   0.178E+01    0.668E+00
DAV:   2    -0.943996930319E+03   -0.38621E-01   -0.19034E+00 16568   0.927E+00    0.533E+00
DAV:   3    -0.943990999572E+03    0.59307E-02   -0.36456E-01 16760   0.479E+00    0.193E+00
DAV:   4    -0.943984303614E+03    0.66960E-02   -0.92712E-02 15216   0.251E+00    0.259E-01
DAV:   5    -0.943987618837E+03   -0.33152E-02   -0.40906E-02 16832   0.102E+00    0.114E-01
DAV:   6    -0.943987876903E+03   -0.25807E-03   -0.51622E-03 10896   0.732E-01    0.603E-02
DAV:   7    -0.943988198248E+03   -0.32134E-03   -0.32274E-03 10576   0.310E-01    0.346E-02
DAV:   8    -0.943988345133E+03   -0.14689E-03   -0.15396E-03  8224   0.205E-01    0.242E-02
DAV:   9    -0.943988386757E+03   -0.41624E-04   -0.49417E-04  8096   0.131E-01    0.177E-02
DAV:  10    -0.943988408048E+03   -0.21291E-04   -0.26435E-04  7688   0.762E-02    0.158E-02
DAV:  11    -0.943988415097E+03   -0.70482E-05   -0.90044E-05  6616   0.605E-02
   1 F= -.94398842E+03 E0= -.94398842E+03  d E =-.732792E-54
```

Transport needs the bands' slopes within a few kT of each edge, which a uniform mesh smooths over where a valley is narrow. So the levels were found on a 6×6×4 mesh, and its spacing was then halved at some of the places where a band bends sharply near an edge, the sharpest first. That gave 116 distinct k-points, 47 of them on the uniform mesh. 10 valence and 3 conduction bands come within 1.2 eV of the edges, and BoltzTraP2 fitted each by a Fourier series that reaches 96 Å in real space. The density, the levels and the fit took 19489 s on 16 CPUs (AMD EPYC).

These are the levels in eV that VASP returned at those k-points, beginning with the nearest to either edge. V1 is the highest valence level and C1 the lowest conduction level.

| k | V3 | V2 | V1 | C1 | C2 | C3 |
| --- | --- | --- | --- | --- | --- | --- |
| (0, 0, 0.5) | 2.9306 | 3.2113 | 3.4206 | 4.8520 | 4.9652 | 6.3032 |
| (0, 0.5, 0) | 2.9068 | 3.0285 | 3.4879 | 5.6872 | 5.7206 | 6.1673 |
| (0, 0.5, 0.25) | 2.8977 | 3.0574 | 3.4871 | 5.6324 | 5.7320 | 6.1373 |
| (0, 0.5, 0.5) | 2.8795 | 3.0816 | 3.4859 | 5.5855 | 5.7352 | 6.1129 |
| (0.167, 0.5, 0) | 2.9405 | 3.0370 | 3.4848 | 5.6503 | 5.8161 | 6.1425 |
| (0.167, 0.5, −0.25) | 2.9138 | 3.0582 | 3.4811 | 5.6138 | 5.8037 | 6.0832 |
| (0.333, 0.333, 0) | 2.9589 | 3.1095 | 3.4808 | 5.6918 | 5.7639 | 5.9719 |
| (0.167, 0.5, 0.25) | 2.9160 | 3.0719 | 3.4802 | 5.6239 | 5.8440 | 6.0278 |
| (0.167, 0.333, 0) | 2.9004 | 3.1095 | 3.4783 | 5.4715 | 5.7359 | 5.8699 |
| (0.333, 0.5, 0) | 3.0307 | 3.0614 | 3.4766 | 5.6416 | 5.9500 | 6.1088 |
| (0, 0.333, 0.25) | 2.9003 | 3.0907 | 3.4764 | 5.3503 | 5.4998 | 6.2981 |
| (0.167, 0.5, 0.5) | 2.8802 | 3.0863 | 3.4761 | 5.5807 | 5.8423 | 5.9854 |
| (0, 0.333, 0.5) | 2.8909 | 3.1135 | 3.4736 | 5.3411 | 5.4236 | 6.3807 |
| (0.167, 0.333, 0.25) | 2.8968 | 3.1175 | 3.4736 | 5.4458 | 5.4816 | 6.1625 |
| (0, 0.333, 0) | 2.9040 | 3.0672 | 3.4733 | 5.3550 | 5.7900 | 5.9277 |
| (0.167, −0.333, 0.5) | 2.9002 | 3.1110 | 3.4724 | 5.3502 | 5.6427 | 6.2716 |
| (0.167, −0.333, −0.25) | 2.9259 | 3.0704 | 3.4721 | 5.3486 | 5.7219 | 6.3560 |
| (0.5, 0.5, 0) | 3.0762 | 3.0812 | 3.4715 | 5.6442 | 6.0120 | 6.0252 |
| (0, 0.333, −0.25) | 2.8977 | 3.0935 | 3.4707 | 5.3592 | 5.5757 | 6.1474 |
| (0.167, 0.333, −0.25) | 2.8819 | 3.1176 | 3.4697 | 5.4303 | 5.5824 | 6.0591 |
| (0.333, 0.333, −0.25) | 2.9110 | 3.1112 | 3.4691 | 5.5718 | 5.8002 | 5.9890 |
| (0.167, −0.333, 0.25) | 2.9241 | 3.0829 | 3.4687 | 5.3613 | 5.7768 | 6.2316 |
| (0.333, −0.333, 0) | 3.0149 | 3.0323 | 3.4686 | 5.4707 | 6.0883 | 6.1604 |
| (0.333, 0.5, −0.25) | 2.9724 | 3.0733 | 3.4683 | 5.6205 | 5.9330 | 6.1236 |
| (0.167, −0.333, 0) | 2.9569 | 3.0242 | 3.4682 | 5.3597 | 5.9601 | 6.0791 |
| (0.333, 0.333, 0.25) | 2.9332 | 3.1080 | 3.4667 | 5.5933 | 5.7260 | 6.0150 |
| (0.333, −0.333, 0.25) | 2.9574 | 3.0793 | 3.4664 | 5.4687 | 5.9840 | 6.2439 |
| (0.167, 0.333, 0.5) | 2.8738 | 3.1246 | 3.4644 | 5.3264 | 5.5218 | 6.2353 |
| (0.333, −0.333, 0.5) | 2.8972 | 3.1025 | 3.4643 | 5.4674 | 5.9246 | 6.2136 |
| (0.333, 0.5, 0.25) | 2.9762 | 3.0811 | 3.4642 | 5.6625 | 5.9535 | 6.0245 |
| (0.167, −0.25, 0.375) | 2.9152 | 3.1211 | 3.4636 | 5.2224 | 5.4959 | 6.3805 |
| (0.167, −0.25, −0.25) | 2.9247 | 3.0919 | 3.4624 | 5.2209 | 5.5755 | 6.3465 |
| (0, 0.25, 0.375) | 2.9065 | 3.1390 | 3.4610 | 5.1896 | 5.2293 | 6.4355 |
| (0.083, 0.25, 0.25) | 2.9012 | 3.1443 | 3.4610 | 5.2287 | 5.2829 | 6.1894 |
| (0.083, −0.25, −0.25) | 2.9152 | 3.1066 | 3.4610 | 5.1836 | 5.4324 | 6.2925 |
| (0, 0.25, 0.25) | 2.9083 | 3.1266 | 3.4605 | 5.1862 | 5.3290 | 6.2303 |
| (0.083, 0.25, 0.125) | 2.9003 | 3.1379 | 3.4605 | 5.2271 | 5.4449 | 5.9632 |
| (0.167, −0.25, 0.25) | 2.9245 | 3.0966 | 3.4601 | 5.2275 | 5.5983 | 6.2836 |
| (0.083, −0.25, 0.375) | 2.9111 | 3.1290 | 3.4598 | 5.1902 | 5.3575 | 6.3787 |
| (0, 0.25, 0.5) | 2.9032 | 3.1442 | 3.4593 | 5.1762 | 5.2232 | 6.4869 |
| (0.083, 0.25, 0.375) | 2.8972 | 3.1506 | 3.4593 | 5.1776 | 5.2406 | 6.3697 |
| (0.25, 0.25, 0.375) | 2.8827 | 3.1427 | 3.4593 | 5.2807 | 5.4562 | 6.2028 |
| (0.167, −0.25, −0.125) | 2.9373 | 3.0599 | 3.4589 | 5.2259 | 5.7187 | 6.1447 |
| (0.5, 0.5, 0.25) | 3.0204 | 3.0754 | 3.4584 | 5.6550 | 6.0342 | 6.0518 |
| (0.167, 0.25, 0.375) | 2.8876 | 3.1536 | 3.4584 | 5.1969 | 5.3292 | 6.2686 |
| (0.083, 0.25, 0) | 2.8955 | 3.1355 | 3.4582 | 5.2331 | 5.6443 | 5.7349 |
| (0, 0.25, 0.125) | 2.9077 | 3.1136 | 3.4581 | 5.1870 | 5.4892 | 6.0000 |
| (0.083, −0.25, −0.125) | 2.9181 | 3.0846 | 3.4575 | 5.1871 | 5.5862 | 6.0683 |
| (0.167, −0.167, 0.5) | 2.9207 | 3.1449 | 3.4570 | 5.1239 | 5.2736 | 6.4999 |
| (0.083, −0.25, 0.25) | 2.9141 | 3.1103 | 3.4564 | 5.1951 | 5.4711 | 6.2038 |
| (0.083, 0.25, 0.5) | 2.8908 | 3.1535 | 3.4563 | 5.1433 | 5.2593 | 6.3884 |
| (0.333, 0.5, 0.5) | 2.8852 | 3.0843 | 3.4555 | 5.6358 | 5.9031 | 6.0559 |
| (0.083, 0.25, −0.125) | 2.8901 | 3.1388 | 3.4555 | 5.2391 | 5.5218 | 5.8663 |
| (0.167, −0.167, 0.375) | 2.9213 | 3.1369 | 3.4553 | 5.1249 | 5.3119 | 6.4358 |
| (0, 0.25, 0) | 2.9059 | 3.1083 | 3.4552 | 5.1931 | 5.6877 | 5.7697 |
| (0.25, 0.25, 0.5) | 2.8704 | 3.1443 | 3.4552 | 5.2490 | 5.4798 | 6.2114 |
| (0.167, 0.25, 0.5) | 2.8781 | 3.1555 | 3.4545 | 5.1641 | 5.3501 | 6.2765 |
| (0.333, 0.333, 0.5) | 2.8716 | 3.1098 | 3.4542 | 5.4826 | 5.7831 | 6.0198 |
| (0, 0.25, −0.125) | 2.9034 | 3.1147 | 3.4535 | 5.1990 | 5.5553 | 5.9094 |
| (0.167, −0.167, 0.25) | 2.9234 | 3.1155 | 3.4513 | 5.1280 | 5.4207 | 6.2448 |
| (0.167, 0.167, 0.25) | 2.9030 | 3.1745 | 3.4506 | 5.1701 | 5.2042 | 6.1279 |
| (0.167, 0.167, 0.375) | 2.8979 | 3.1764 | 3.4487 | 5.0793 | 5.1959 | 6.2917 |
| (0.083, −0.167, 0.5) | 2.9228 | 3.1606 | 3.4483 | 5.0729 | 5.1224 | 6.5171 |
| (0, 0, 0.375) | 2.9317 | 3.2104 | 3.4176 | 4.8925 | 4.9694 | 6.1977 |
| (0.083, −0.167, −0.375) | 2.9237 | 3.1548 | 3.4476 | 5.0712 | 5.1583 | 6.3901 |
| (0.167, 0.167, 0) | 2.8931 | 3.1739 | 3.4473 | 5.1862 | 5.5750 | 5.6539 |
| (0.167, −0.167, 0.125) | 2.9272 | 3.0903 | 3.4472 | 5.1317 | 5.5862 | 6.0172 |
| (0.083, −0.167, 0.375) | 2.9213 | 3.1553 | 3.4456 | 5.0738 | 5.1699 | 6.3597 |
| (0.167, −0.167, 0) | 2.9298 | 3.0781 | 3.4455 | 5.1332 | 5.7889 | 5.7932 |
| (0.167, 0.167, 0.5) | 2.8887 | 3.1781 | 3.4454 | 5.0442 | 5.2136 | 6.2972 |
| (0.5, 0.5, 0.5) | 2.8926 | 3.0745 | 3.4448 | 5.6698 | 5.9858 | 6.0854 |
| (0.083, −0.167, −0.25) | 2.9234 | 3.1401 | 3.4438 | 5.0706 | 5.2716 | 6.1713 |
| (0, 0.083, 0.5) | 2.9267 | 3.2012 | 3.4270 | 4.8969 | 4.9926 | 6.3384 |
| (0.083, 0.167, 0.375) | 2.9108 | 3.1825 | 3.4429 | 5.0291 | 5.1068 | 6.3098 |
| (0.167, 0.167, −0.375) | 2.8811 | 3.1786 | 3.4429 | 5.0848 | 5.2353 | 6.2695 |
| (0, 0.167, 0.375) | 2.9204 | 3.1726 | 3.4427 | 5.0562 | 5.0664 | 6.3303 |
| (0.167, 0.167, −0.25) | 2.8796 | 3.1774 | 3.4425 | 5.1644 | 5.2846 | 6.0456 |
| (0, 0.167, 0.5) | 2.9164 | 3.1759 | 3.4421 | 5.0186 | 5.0753 | 6.4357 |
| (0.083, 0.167, 0.25) | 2.9138 | 3.1790 | 3.4421 | 5.0925 | 5.1497 | 6.0963 |
| (0.083, −0.167, 0.25) | 2.9205 | 3.1408 | 3.4410 | 5.0774 | 5.2890 | 6.1384 |
| (0.083, 0.167, 0.5) | 2.9033 | 3.1845 | 3.4408 | 4.9923 | 5.1206 | 6.3688 |
| (0, 0.167, 0.25) | 2.9216 | 3.1646 | 3.4400 | 5.0586 | 5.1746 | 6.1126 |
| (0.083, −0.167, −0.125) | 2.9228 | 3.1240 | 3.4392 | 5.0734 | 5.4449 | 5.9289 |
| (0.083, 0.167, 0.125) | 2.9111 | 3.1760 | 3.4389 | 5.0955 | 5.3239 | 5.8516 |
| (0, 0.167, −0.375) | 2.9121 | 3.1731 | 3.4386 | 5.0457 | 5.1036 | 6.2882 |
| (0.083, 0.083, 0.5) | 2.9167 | 3.2025 | 3.4292 | 4.9028 | 5.0307 | 6.3404 |
| (0.083, 0.167, −0.375) | 2.8962 | 3.1839 | 3.4372 | 5.0318 | 5.1412 | 6.2581 |
| (0.083, −0.167, 0) | 2.9220 | 3.1170 | 3.4364 | 5.0770 | 5.6588 | 5.6888 |
| (0, 0.167, 0.125) | 2.9198 | 3.1564 | 3.4356 | 5.0604 | 5.3517 | 5.8661 |
| (0.083, 0.167, 0) | 2.9047 | 3.1753 | 3.4352 | 5.1027 | 5.5413 | 5.6064 |
| (0.083, −0.083, 0.5) | 2.9289 | 3.1844 | 3.4348 | 4.9758 | 5.0072 | 6.4026 |
| (0, 0.167, −0.25) | 2.9106 | 3.1654 | 3.4342 | 5.0687 | 5.2093 | 6.0611 |
| (0.083, 0.167, −0.125) | 2.8979 | 3.1773 | 3.4334 | 5.1086 | 5.3792 | 5.7851 |
| (0.083, −0.083, 0.375) | 2.9290 | 3.1810 | 3.4325 | 4.9970 | 5.0293 | 6.2851 |
| (0, 0.167, 0) | 2.9162 | 3.1530 | 3.4320 | 5.0662 | 5.5699 | 5.6203 |
| (0, 0.167, −0.125) | 2.9125 | 3.1569 | 3.4315 | 5.0710 | 5.3916 | 5.8149 |
| (0.083, 0.083, 0.375) | 2.9237 | 3.2010 | 3.4296 | 4.9415 | 5.0222 | 6.2453 |
| (0.083, −0.083, 0.25) | 2.9292 | 3.1723 | 3.4271 | 5.0030 | 5.1467 | 6.0614 |
| (0.083, 0.083, 0.25) | 2.9271 | 3.1987 | 3.4259 | 5.0059 | 5.0731 | 6.0291 |
| (0, 0.083, 0.375) | 2.9306 | 3.1994 | 3.4258 | 4.9358 | 4.9908 | 6.2368 |
| (0.083, 0.083, −0.375) | 2.9106 | 3.2022 | 3.4248 | 4.9441 | 5.0463 | 6.2157 |
| (0, 0.083, −0.375) | 2.9240 | 3.1999 | 3.4232 | 4.9358 | 5.0047 | 6.2212 |
| (0.083, −0.083, 0.125) | 2.9298 | 3.1630 | 3.4215 | 5.0051 | 5.3312 | 5.8103 |
| (0, 0.083, 0.25) | 2.9332 | 3.1954 | 3.4203 | 4.9774 | 5.0701 | 6.0174 |
| (0.083, 0.083, 0.125) | 2.9256 | 3.1970 | 3.4200 | 5.0115 | 5.2537 | 5.7775 |
| (0.083, 0.083, −0.25) | 2.9096 | 3.2004 | 3.4191 | 5.0118 | 5.1111 | 5.9883 |
| (0.083, −0.083, 0) | 2.9301 | 3.1589 | 3.4191 | 5.0058 | 5.5485 | 5.5705 |
| (0, 0.083, −0.25) | 2.9245 | 3.1961 | 3.4167 | 4.9825 | 5.0879 | 5.9958 |
| (0.083, 0.083, 0) | 2.9203 | 3.1967 | 3.4155 | 5.0179 | 5.4782 | 5.5273 |
| (0.083, 0.083, −0.125) | 2.9139 | 3.1982 | 3.4152 | 5.0225 | 5.2900 | 5.7347 |
| (0, 0.083, 0.125) | 2.9336 | 3.1915 | 3.4136 | 4.9813 | 5.2550 | 5.7637 |
| (0, 0.083, −0.125) | 2.9278 | 3.1919 | 3.4110 | 4.9875 | 5.2737 | 5.7412 |
| (0, 0, 0.25) | 2.9346 | 3.2082 | 3.4104 | 4.9501 | 5.0391 | 5.9760 |
| (0, 0.083, 0) | 2.9315 | 3.1899 | 3.4097 | 4.9851 | 5.4791 | 5.5154 |
| (0, 0, 0.125) | 2.9376 | 3.2059 | 3.4028 | 4.9564 | 5.2254 | 5.7198 |
| (0, 0, 0) | 2.9390 | 3.2050 | 3.3997 | 4.9572 | 5.4441 | 5.4786 |

BoltzTraP2 returned 3.4879 eV for the valence band's top and 4.8524 eV for the conduction band's bottom. Their difference is a gap of 1.364 eV, against 1.351 eV in the run that relaxed the cell, which had rVV10 and other settings. A semilocal gap is too narrow, and a hybrid functional widens it by mixing in exact exchange. In separate runs in our DFT code, the dielectric-dependent hybrid of r²SCAN made this state's gap 1.380 eV wider than r²SCAN did, so for transport the two sides were moved that much further apart. That matters only for carriers that heat excites across it, and leaves the masses as they are.

A series can swing between its points, so 40 further k-points beside the edges were calculated and kept out of the fit:

| k | V1 calculated | V1 fitted | C1 calculated | C1 fitted |
| --- | --- | --- | --- | --- |
| (0.012, 0.007, 0.011) | 3.4000 | 3.4000 | 4.9580 | 4.9579 |
| (0.009, 0.035, −0.028) | 3.4015 | 3.4015 | 4.9631 | 4.9631 |
| (−0.032, −0.016, 0.071) | 3.4019 | 3.4019 | 4.9636 | 4.9632 |
| (−0.059, 0.009, −0.057) | 3.4063 | 3.4063 | 4.9700 | 4.9695 |
| (0.012, 0.007, 0.261) | 3.4117 | 3.4117 | 4.9488 | 4.9474 |
| (0.009, 0.035, 0.222) | 3.4111 | 3.4111 | 4.9567 | 4.9589 |
| (−0.032, −0.016, 0.321) | 3.4150 | 3.4149 | 4.9322 | 4.9287 |
| (−0.059, 0.009, 0.193) | 3.4105 | 3.4106 | 4.9709 | 4.9730 |
| (0.012, 0.007, −0.489) | 3.4207 | 3.4207 | 4.8531 | 4.8531 |
| (0.009, 0.035, 0.472) | 3.4217 | 3.4217 | 4.8608 | 4.8605 |
| (−0.032, −0.016, −0.429) | 3.4211 | 3.4211 | 4.8705 | 4.8710 |
| (−0.059, 0.009, 0.443) | 3.4232 | 3.4233 | 4.8871 | 4.8876 |
| (0.012, 0.174, −0.489) | 3.4428 | 3.4428 | 5.0231 | 5.0230 |
| (0.009, 0.202, 0.472) | 3.4495 | 3.4495 | 5.0797 | 5.0813 |
| (−0.032, 0.151, −0.429) | 3.4394 | 3.4394 | 5.0261 | 5.0234 |
| (−0.059, 0.176, 0.443) | 3.4483 | 3.4482 | 5.0770 | 5.0751 |
| (0.012, −0.493, 0.011) | 3.4878 | 3.4878 | 5.6785 | 5.6857 |
| (0.009, −0.465, −0.028) | 3.4873 | 3.4873 | 5.6326 | 5.6634 |
| (−0.032, 0.484, 0.071) | 3.4876 | 3.4876 | 5.6587 | 5.6715 |
| (−0.059, −0.491, −0.057) | 3.4877 | 3.4877 | 5.6808 | 5.6685 |
| (0.012, −0.493, 0.261) | 3.4868 | 3.4868 | 5.6249 | 5.6285 |
| (0.009, −0.465, 0.222) | 3.4859 | 3.4859 | 5.6080 | 5.6243 |
| (−0.032, 0.484, 0.321) | 3.4864 | 3.4865 | 5.6076 | 5.6059 |
| (−0.059, −0.491, 0.193) | 3.4866 | 3.4867 | 5.6514 | 5.6409 |
| (0.012, −0.493, −0.489) | 3.4859 | 3.4858 | 5.5848 | 5.5848 |
| (0.009, −0.465, 0.472) | 3.4852 | 3.4852 | 5.5695 | 5.5717 |
| (−0.032, 0.484, −0.429) | 3.4855 | 3.4854 | 5.5840 | 5.5856 |
| (−0.059, −0.491, 0.443) | 3.4845 | 3.4845 | 5.5846 | 5.5831 |
| (0.178, 0.174, −0.489) | 3.4468 | 3.4468 | 5.0654 | 5.0656 |
| (0.175, 0.202, 0.472) | 3.4501 | 3.4500 | 5.0963 | 5.0944 |
| (0.135, 0.151, −0.429) | 3.4392 | 3.4392 | 5.0117 | 5.0115 |
| (0.108, 0.176, 0.443) | 3.4444 | 3.4444 | 5.0194 | 5.0182 |
| (0.178, −0.493, 0.011) | 3.4839 | 3.4839 | 5.6387 | 5.6464 |
| (0.175, −0.465, −0.028) | 3.4824 | 3.4824 | 5.5917 | 5.6226 |
| (0.135, 0.484, 0.071) | 3.4861 | 3.4861 | 5.6734 | 5.6524 |
| (0.108, −0.491, −0.057) | 3.4862 | 3.4863 | 5.6448 | 5.6535 |
| (0.178, −0.493, −0.239) | 3.4806 | 3.4806 | 5.6081 | 5.6121 |
| (0.175, −0.465, −0.278) | 3.4795 | 3.4794 | 5.5704 | 5.5863 |
| (0.135, 0.484, −0.179) | 3.4844 | 3.4844 | 5.6489 | 5.6308 |
| (0.108, −0.491, −0.307) | 3.4836 | 3.4837 | 5.6026 | 5.6035 |

Over all the bands, weighted by how near each level is to its edge, the root mean square miss is 1.4 meV. The series doesn't overshoot the calculated edges.

### Valleys and band edges

A valley is a minimum of a band's distance from the gap. Minima with a barrier of under 15 meV between them count as one valley, which is placed at a point of symmetry if it holds one, and its depth is that of its lowest point. These lie within 0.3 eV of their edge. Copies are those that symmetry makes, less any that are joined in that way, and more copies or bands hold more carriers at the same energy.

| Carriers | k | Depth (eV) | Copies | Bands |
| --- | --- | --- | --- | --- |
| holes | (0, 0.5, 0) | 0.000 | 1 | 1 |
| holes | (0, 0, 0.5) | 0.277 | 1 | 1 |
| electrons | (0, 0, 0.5) | 0.000 | 1 | 1 |
| electrons | (0, 0, 0.5) | 0.112 | 1 | 1 |

The highest valence band is 0.09 eV wide among the calculated points, and the lowest conduction band 0.84 eV.

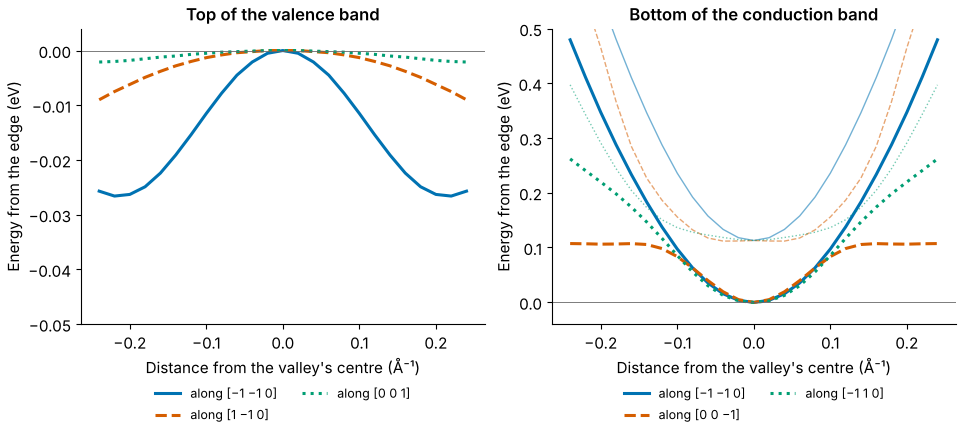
The interpolated bands of TlAgAs3AuO9 (S47) near each edge, in r²SCAN, along the three principal axes of that side's conductivity. Thick lines are the band at the edge, and thin ones any of the next three that come into view. The two panels have their own scales.

The band at the holes' edge, in eV from that edge, through k = (0, 0.5, 0):

| Distance (Å⁻¹) | Along [−1 −1 0] | Along [1 −1 0] | Along [0 0 1] |
| --- | --- | --- | --- |
| −0.24 | −0.0257 | −0.0090 | −0.0021 |
| −0.22 | −0.0266 | −0.0075 | −0.0020 |
| −0.20 | −0.0263 | −0.0062 | −0.0018 |
| −0.18 | −0.0249 | −0.0049 | −0.0015 |
| −0.16 | −0.0224 | −0.0038 | −0.0012 |
| −0.14 | −0.0191 | −0.0028 | −0.0010 |
| −0.12 | −0.0154 | −0.0020 | −0.0007 |
| −0.10 | −0.0115 | −0.0013 | −0.0005 |
| −0.08 | −0.0078 | −0.0008 | −0.0003 |
| −0.06 | −0.0045 | −0.0004 | −0.0002 |
| −0.04 | −0.0021 | −0.0002 | −0.0001 |
| −0.02 | −0.0005 | 0.0000 | 0.0000 |
| 0.00 | 0.0000 | 0.0000 | 0.0000 |
| 0.02 | −0.0005 | 0.0000 | 0.0000 |
| 0.04 | −0.0021 | −0.0002 | −0.0001 |
| 0.06 | −0.0045 | −0.0004 | −0.0002 |
| 0.08 | −0.0078 | −0.0008 | −0.0003 |
| 0.10 | −0.0115 | −0.0013 | −0.0005 |
| 0.12 | −0.0154 | −0.0020 | −0.0007 |
| 0.14 | −0.0191 | −0.0028 | −0.0010 |
| 0.16 | −0.0224 | −0.0038 | −0.0012 |
| 0.18 | −0.0249 | −0.0049 | −0.0015 |
| 0.20 | −0.0263 | −0.0062 | −0.0018 |
| 0.22 | −0.0266 | −0.0075 | −0.0020 |
| 0.24 | −0.0257 | −0.0090 | −0.0021 |

Its rise is its mean move away from the gap at ±0.04 Å⁻¹, and a parabola has m/mₑ = 3.81 eV Å² × k² over that rise. These masses are the fitted series' at this one point, and the next section's average over all the warm carriers.

| Along | Rise (meV) | Mass (mₑ) |
| --- | --- | --- |
| [−1 −1 0] | 2.10 | 2.9 |
| [1 −1 0] | 0.20 | flat |
| [0 0 1] | 0.10 | flat |

The band at the electrons' edge, in eV from that edge, through k = (0, 0, 0.5):

| Distance (Å⁻¹) | Along [−1 −1 0] | Along [0 0 −1] | Along [−1 1 0] |
| --- | --- | --- | --- |
| −0.24 | 0.4796 | 0.1072 | 0.2619 |
| −0.22 | 0.4114 | 0.1068 | 0.2406 |
| −0.20 | 0.3471 | 0.1061 | 0.2198 |
| −0.18 | 0.2879 | 0.1064 | 0.1981 |
| −0.16 | 0.2334 | 0.1071 | 0.1739 |
| −0.14 | 0.1832 | 0.1055 | 0.1467 |
| −0.12 | 0.1376 | 0.0981 | 0.1167 |
| −0.10 | 0.0972 | 0.0834 | 0.0854 |
| −0.08 | 0.0628 | 0.0626 | 0.0554 |
| −0.06 | 0.0353 | 0.0396 | 0.0302 |
| −0.04 | 0.0154 | 0.0190 | 0.0124 |
| −0.02 | 0.0035 | 0.0047 | 0.0026 |
| 0.00 | −0.0004 | −0.0004 | −0.0004 |
| 0.02 | 0.0035 | 0.0047 | 0.0026 |
| 0.04 | 0.0154 | 0.0190 | 0.0124 |
| 0.06 | 0.0353 | 0.0396 | 0.0302 |
| 0.08 | 0.0628 | 0.0626 | 0.0554 |
| 0.10 | 0.0972 | 0.0834 | 0.0854 |
| 0.12 | 0.1376 | 0.0981 | 0.1167 |
| 0.14 | 0.1832 | 0.1055 | 0.1467 |
| 0.16 | 0.2334 | 0.1071 | 0.1739 |
| 0.18 | 0.2879 | 0.1064 | 0.1981 |
| 0.20 | 0.3471 | 0.1061 | 0.2198 |
| 0.22 | 0.4114 | 0.1068 | 0.2406 |
| 0.24 | 0.4796 | 0.1072 | 0.2619 |

Its rises and masses are found in the same way.

| Along | Rise (meV) | Mass (mₑ) |
| --- | --- | --- |
| [−1 −1 0] | 15.80 | 0.39 |
| [0 0 −1] | 19.40 | 0.31 |
| [−1 1 0] | 12.80 | 0.48 |

### Effective masses

The mass that counts for conduction averages over every valley and band that the carriers occupy. With one time τ between collisions, σ = ne²τ/m, so the calculated σ/τ and n give the tensor 1/m without any knowledge of τ.

For holes at 300 K, BoltzTraP2 returned these densities and conductivities, with σ/τ in 10¹⁶ S/(m s):

| Fermi level into the band (eV) | Holes per cm³ | xx | xy | xz | yy | yz | zz |
| --- | --- | --- | --- | --- | --- | --- | --- |
| −0.300 | 1.08×10¹⁶ | 0.0028 | 0.0000 | 0.0001 | 0.0009 | 0.0000 | 0.0005 |
| −0.280 | 2.33×10¹⁶ | 0.0060 | 0.0000 | 0.0003 | 0.0019 | 0.0000 | 0.0011 |
| −0.260 | 5.06×10¹⁶ | 0.0129 | 0.0000 | 0.0006 | 0.0041 | 0.0000 | 0.0024 |
| −0.240 | 1.10×10¹⁷ | 0.0280 | 0.0000 | 0.0012 | 0.0089 | 0.0000 | 0.0052 |
| −0.220 | 2.38×10¹⁷ | 0.0608 | 0.0000 | 0.0027 | 0.0193 | 0.0000 | 0.0113 |
| −0.200 | 5.15×10¹⁷ | 0.1317 | 0.0000 | 0.0058 | 0.0418 | 0.0000 | 0.0245 |
| −0.180 | 1.12×10¹⁸ | 0.2853 | 0.0000 | 0.0125 | 0.0905 | 0.0000 | 0.0530 |
| −0.160 | 2.42×10¹⁸ | 0.6177 | 0.0000 | 0.0270 | 0.1960 | 0.0000 | 0.1149 |
| −0.140 | 5.23×10¹⁸ | 1.3359 | 0.0000 | 0.0584 | 0.4240 | 0.0000 | 0.2484 |
| −0.120 | 1.13×10¹⁹ | 2.8816 | 0.0000 | 0.1259 | 0.9150 | 0.0000 | 0.5357 |
| −0.100 | 2.43×10¹⁹ | 6.1810 | 0.0000 | 0.2697 | 1.9650 | 0.0000 | 1.1487 |
| −0.080 | 5.20×10¹⁹ | 13.1003 | 0.0000 | 0.5703 | 4.1748 | 0.0000 | 2.4330 |

Between those rows, the 1.0×10¹⁷ holes per cm³ of a net doping of 10¹⁷ have this σ/τ, in the same unit:

```
    0.025573     0.000000     0.001118
    0.000000     0.008112     0.000000
    0.001118     0.000000     0.004755
```

Dividing by ne²/mₑ = 0.2818, also in that unit, gives 1/m in 1/mₑ:

```
    0.09075     0.00000     0.00397
    0.00000     0.02879     0.00000
    0.00397     0.00000     0.01687
```

Its principal masses are 11 along [1 1 0], over 30 along [−1 1 0] and over 30 along [0 0 1]. The conductivity mass of grains side by side is their harmonic mean, 22.0 mₑ. The Fermi level lies 0.242 eV from the edge, inside the gap, where one parabolic band of free electrons would hold 2.13×10¹⁵ per cm³. The density-of-states mass is therefore (1.00×10¹⁷/2.13×10¹⁵)^(2/3) = 13.0 mₑ.

With four different tenths of the k-points left out of the fit, though never the two at the edges, the conductivity mass is 22.03, 22.14, 22.03 and 22.11. Its largest change, 0.15 mₑ, is taken as the error from the sampling.

For electrons at 300 K, BoltzTraP2 returned these densities and conductivities, with σ/τ in 10¹⁶ S/(m s):

| Fermi level into the band (eV) | Electrons per cm³ | xx | xy | xz | yy | yz | zz |
| --- | --- | --- | --- | --- | --- | --- | --- |
| −0.164 | 1.23×10¹⁶ | 0.0902 | 0.0000 | −0.0010 | 0.0683 | 0.0000 | 0.0733 |
| −0.144 | 2.67×10¹⁶ | 0.1953 | 0.0000 | −0.0021 | 0.1479 | 0.0000 | 0.1587 |
| −0.124 | 5.79×10¹⁶ | 0.4229 | 0.0000 | −0.0046 | 0.3200 | 0.0000 | 0.3433 |
| −0.104 | 1.25×10¹⁷ | 0.9140 | 0.0000 | −0.0099 | 0.6915 | 0.0000 | 0.7411 |
| −0.084 | 2.69×10¹⁷ | 1.9691 | 0.0000 | −0.0212 | 1.4885 | 0.0000 | 1.5927 |
| −0.064 | 5.76×10¹⁷ | 4.2133 | 0.0000 | −0.0450 | 3.1793 | 0.0000 | 3.3901 |
| −0.044 | 1.22×10¹⁸ | 8.8925 | 0.0000 | −0.0932 | 6.6847 | 0.0000 | 7.0772 |
| −0.024 | 2.50×10¹⁸ | 18.2936 | 0.0000 | −0.1842 | 13.6446 | 0.0000 | 14.2430 |
| −0.004 | 4.93×10¹⁸ | 36.0868 | 0.0000 | −0.3335 | 26.5041 | 0.0000 | 26.9588 |
| +0.016 | 9.16×10¹⁸ | 67.2516 | 0.0000 | −0.5186 | 48.0170 | 0.0000 | 46.7903 |
| +0.036 | 1.60×10¹⁹ | 117.9010 | 0.0000 | −0.6120 | 80.3161 | 0.0000 | 73.4553 |
| +0.056 | 2.64×10¹⁹ | 196.1500 | 0.0000 | −0.3035 | 124.6100 | 0.0000 | 104.7690 |
| +0.076 | 4.18×10¹⁹ | 313.8500 | 0.0000 | 0.9547 | 181.9450 | 0.0000 | 138.4650 |
| +0.096 | 6.40×10¹⁹ | 486.1650 | 0.0000 | 3.9364 | 253.9260 | 0.0000 | 174.7170 |
| +0.116 | 9.44×10¹⁹ | 725.3610 | 0.0000 | 9.4578 | 342.1240 | 0.0000 | 217.4350 |

Between those rows, the 1.0×10¹⁷ electrons per cm³ of a net doping of 10¹⁷ have this σ/τ, in the same unit:

```
    0.7308     0.0000    -0.0079
    0.0000     0.5530     0.0000
   -0.0079     0.0000     0.5928
```

Dividing by ne²/mₑ = 0.2818, also in that unit, gives 1/m in 1/mₑ:

```
    2.594     0.000    -0.028
    0.000     1.962     0.000
   -0.028     0.000     2.104
```

Its principal masses are 0.39 along [1 1 0], 0.48 along [0 0 1] and 0.51 along [−1 1 0]. The conductivity mass of grains side by side is their harmonic mean, 0.450 mₑ. The Fermi level lies 0.110 eV from the edge, inside the gap, where one parabolic band of free electrons would hold 3.51×10¹⁷ per cm³. The density-of-states mass is therefore (1.00×10¹⁷/3.51×10¹⁷)^(2/3) = 0.433 mₑ.

With four different tenths of the k-points left out of the fit, though never the two at the edges, the conductivity mass is 0.4489, 0.4506, 0.4527 and 0.4552. Its largest change, 0.0047 mₑ, is taken as the error from the sampling. BoltzTraP2's four fits and sums, for both carriers, took 11 s on 4 CPUs (AMD EPYC).

Hotter carriers reach further from the edge, where a band is no longer a parabola and other valleys begin:

| Carriers | T (K) | Lightest | Middle | Heaviest | Conductivity mass | Density-of-states mass |
| --- | --- | --- | --- | --- | --- | --- |
| holes | 300 | 11.0 | over 30 | over 30 | 22.0 | 13.0 |
| holes | 600 | 18.9 | over 30 | over 30 | over 30 | 8.17 |
| holes | 900 | 26.1 | over 30 | over 30 | over 30 | 5.97 |
| electrons | 300 | 0.385 | 0.476 | 0.510 | 0.450 | 0.433 |
| electrons | 600 | 0.373 | 0.717 | 0.889 | 0.577 | 0.584 |
| electrons | 900 | 0.375 | 0.862 | 1.13 | 0.636 | 0.693 |

### The undoped crystal

A band holds carriers as N = 2(m kT/2πħ²)^(3/2) levels at its edge would, with m the density-of-states mass above. Heat then excites nᵢ = √(N_c N_v) exp(−E_g/2kT) of each kind. The gap is 1.364 + 1.380 = 2.744 eV, with the correction from the dielectric-dependent hybrid of r²SCAN, and is kept at its value for atoms at rest. Hybrids differ in how much exact exchange they mix in, and so in the gap. In the calculation of this polymorph's optics, HSE06 widens it by 2.178 − 1.351 = 0.827 eV. That would multiply nᵢ at 300 K by exp((1.380 − 0.827) eV/2kT), which is about 44000, and shows how uncertain nᵢ is.

| T (K) | N_c (per cm³) | N_v (per cm³) | E_g/2kT | nᵢ (per cm³) | Fermi level above the valence top (eV) |
| --- | --- | --- | --- | --- | --- |
| 300 | 7.16×10¹⁸ | 1.18×10²¹ | 53.08 | 8.14×10⁻⁴ | 1.438 |
| 600 | 3.17×10¹⁹ | 1.66×10²¹ | 26.54 | 6.82×10⁸ | 1.475 |
| 900 | 7.52×10¹⁹ | 1.90×10²¹ | 17.69 | 7.83×10¹² | 1.498 |

### The Hall effect

With one kind of carrier alone, a Hall measurement gives n/r in place of the carriers' density n. With one time between collisions, the factor r is 1 for a single parabolic band, and departs from it where bands are warped or where light and heavy carriers conduct together. The sums were taken on a mesh of 75×75×45. For each carrier, S is the sum of v²(−∂f/∂E) along an axis, in 1/mₑ, and A is that of the slopes times the band's curvature in the plane of two axes, in 1/mₑ². For a field along axis 3, r₃ = A₁₂/(S₁S₂), and likewise for the others. None is given where the carriers would have to move along an axis with a mass over 3, since they would hop. A time that changes with energy would raise r. The fit and these sums took 4 s on 16 CPUs (AMD EPYC).

For electrons, axes 1, 2 and 3 lie along [−1 −1 0], [0 0 −1] and [−1 1 0].

| T (K) | Per cm³ | S₁ | S₂ | S₃ | A₂₃ | A₁₃ | A₁₂ | r₁ | r₂ | r₃ |
| --- | --- | --- | --- | --- | --- | --- | --- | --- | --- | --- |
| 300 | 10¹⁷ | 2.594 | 2.101 | 1.963 | 4.565 | 5.022 | 5.274 | 1.11 | 0.99 | 0.97 |
| 300 | 10¹⁹ | 2.606 | 1.789 | 1.851 | 3.815 | 4.730 | 4.426 | 1.15 | 0.98 | 0.95 |
| 300 | 10²⁰ | 2.720 | 0.8095 | 1.269 | 1.401 | 3.305 | 1.869 | 1.36 | 0.96 | 0.86 |
| 600 | 10¹⁷ | 2.671 | 1.133 | 1.394 | 2.179 | 3.599 | 2.728 | 1.38 | 0.97 | 0.91 |
| 600 | 10¹⁹ | 2.676 | 1.071 | 1.357 | 2.026 | 3.505 | 2.565 | 1.39 | 0.97 | 0.90 |
| 600 | 10²⁰ | 2.700 | 0.8104 | 1.156 | 1.371 | 3.007 | 1.896 | 1.46 | 0.96 | 0.88 |
| 900 | 10¹⁷ | 2.652 | 0.9003 | 1.160 | 1.560 | 2.981 | 2.109 | 1.49 | 0.97 | 0.89 |
| 900 | 10¹⁹ | 2.653 | 0.8849 | 1.147 | 1.521 | 2.948 | 2.068 | 1.50 | 0.97 | 0.89 |
| 900 | 10²⁰ | 2.647 | 0.8040 | 1.063 | 1.306 | 2.725 | 1.855 | 1.53 | 0.97 | 0.88 |

### Limits

A mass's error bar is its largest change when a tenth of the k-points is left out of the fit. That covers the sampling alone, and not the functional or the model. Spin–orbit coupling is left out of S47, though heavy elements make up much of a band edge in the run that relaxed the cell, so that side's mass is uncertain. No Boltzmann mobility is given for holes. The holes' conductivity mass is over 3 electron masses, so they would go only about an atomic spacing between collisions, and band transport doesn't describe them. No Boltzmann mobility is given for electrons. It would need the static permittivity and the elastic constants of this cell from DFT. Whether the crystal can be doped is a question for its defects.

## Thermoelectric transport in TlAgAs3AuO9 (S47)

The bands are VASP's, in r²SCAN, with a Hubbard U where the polymorph has one.

The values are those of state S47, which stands for the polymorph. The bands, and any rates of scattering, are those of the calculation of the carriers.

### From the bands alone

The Seebeck coefficient S is the mean entropy that a carrier takes with it, over its charge. It depends on how the time between collisions changes with energy, and not on its size, so with few carriers, all of one kind, the bands nearly settle it. Rigid bands are filled to each doping. Two simple models show how much it hangs on the scattering: one time for all carriers, and a rate in proportion to the density of states, as sound waves give. σ/τ is the conductivity for each second of that one time. A mean S is tr(σS)/tr σ, in which each direction counts by its conductivity, so off-diagonal terms can put it outside the three entries shown. The second model's rate can turn the sign of S, which is that model's doing and no prediction. Where heat excites about as many carriers as the doping gives, electrons and holes cancel in S, which then hangs on the gap and on the ratio of their times.

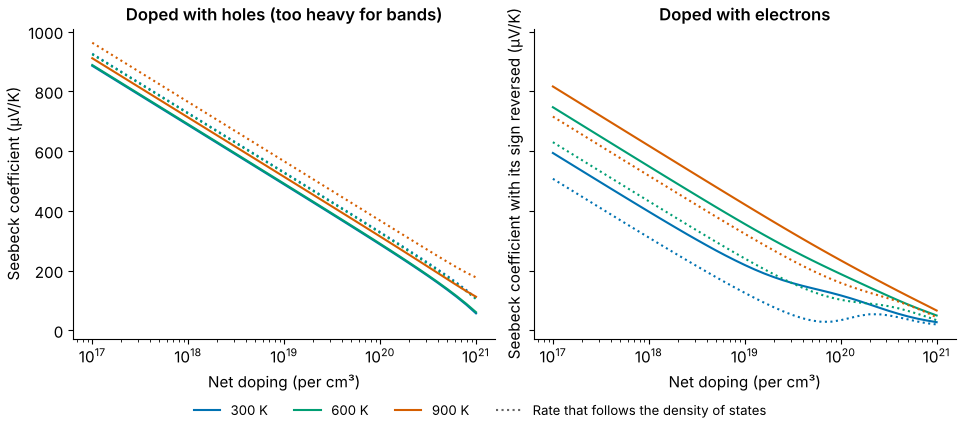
The Seebeck coefficient of TlAgAs3AuO9 (S47) from its bands alone, for grains side by side. Solid lines give every carrier the same time between collisions, and dotted ones a rate of scattering in proportion to the density of states. Where the carriers are too heavy for bands, the values are only formal.

With holes, which are too heavy for band transport, so that these are formal values, BoltzTraP2's sums give the following, with S in μV/K:

| T (K) | Net doping per cm³ | Fermi level into the band (eV) | S xx | S yy | S zz | Mean S | Mean S in the second model | σ/τ (S/(m s)) |
| --- | --- | --- | --- | --- | --- | --- | --- | --- |
| 300 | 10¹⁷ | −0.242 | +884 | +895 | +877 | +885 | +926 | 1.28×10¹⁴ |
| 300 | 3×10¹⁷ | −0.214 | +789 | +800 | +782 | +791 | +831 | 3.84×10¹⁴ |
| 300 | 10¹⁸ | −0.183 | +686 | +696 | +678 | +687 | +727 | 1.28×10¹⁵ |
| 300 | 3×10¹⁸ | −0.154 | +591 | +602 | +583 | +592 | +632 | 3.84×10¹⁵ |
| 300 | 10¹⁹ | −0.123 | +487 | +498 | +479 | +488 | +529 | 1.28×10¹⁶ |
| 300 | 3×10¹⁹ | −0.095 | +392 | +402 | +384 | +393 | +434 | 3.81×10¹⁶ |
| 300 | 10²⁰ | −0.062 | +286 | +297 | +278 | +287 | +329 | 1.24×10¹⁷ |
| 300 | 3×10²⁰ | −0.031 | +186 | +196 | +176 | +187 | +230 | 3.51×10¹⁷ |
| 300 | 10²¹ | +0.012 | +56 | +66 | +41 | +57 | +108 | 8.88×10¹⁷ |
| 600 | 10¹⁷ | −0.502 | +886 | +897 | +883 | +888 | +924 | 7.51×10¹³ |
| 600 | 3×10¹⁷ | −0.446 | +791 | +802 | +788 | +793 | +829 | 2.25×10¹⁴ |
| 600 | 10¹⁸ | −0.383 | +687 | +699 | +684 | +689 | +725 | 7.51×10¹⁴ |
| 600 | 3×10¹⁸ | −0.326 | +593 | +604 | +590 | +595 | +631 | 2.25×10¹⁵ |
| 600 | 10¹⁹ | −0.264 | +489 | +500 | +486 | +491 | +527 | 7.49×10¹⁵ |
| 600 | 3×10¹⁹ | −0.207 | +393 | +405 | +391 | +396 | +431 | 2.23×10¹⁶ |
| 600 | 10²⁰ | −0.143 | +287 | +299 | +285 | +290 | +326 | 7.28×10¹⁶ |
| 600 | 3×10²⁰ | −0.081 | +186 | +199 | +184 | +189 | +227 | 2.04×10¹⁷ |
| 600 | 10²¹ | +0.002 | +56 | +74 | +58 | +60 | +104 | 5.07×10¹⁷ |
| 900 | 10¹⁷ | −0.764 | +900 | +927 | +935 | +911 | +962 | 5.59×10¹³ |
| 900 | 3×10¹⁷ | −0.679 | +806 | +832 | +840 | +816 | +868 | 1.68×10¹⁴ |
| 900 | 10¹⁸ | −0.586 | +702 | +728 | +736 | +712 | +764 | 5.59×10¹⁴ |
| 900 | 3×10¹⁸ | −0.500 | +607 | +634 | +642 | +617 | +669 | 1.68×10¹⁵ |
| 900 | 10¹⁹ | −0.407 | +503 | +530 | +538 | +514 | +566 | 5.58×10¹⁵ |
| 900 | 3×10¹⁹ | −0.321 | +408 | +435 | +443 | +419 | +471 | 1.66×10¹⁶ |
| 900 | 10²⁰ | −0.225 | +303 | +331 | +340 | +314 | +367 | 5.44×10¹⁶ |
| 900 | 3×10²⁰ | −0.133 | +205 | +235 | +248 | +217 | +273 | 1.54×10¹⁷ |
| 900 | 10²¹ | −0.011 | +91 | +136 | +169 | +112 | +177 | 4.03×10¹⁷ |

With four different tenths of the k-points left out of the fit, the mean S at 300 K and 10¹⁹ holes per cm³ is +488.2, +488.5, +488.2 and +488.3.

With electrons, BoltzTraP2's sums give the following, with S in μV/K:

| T (K) | Net doping per cm³ | Fermi level into the band (eV) | S xx | S yy | S zz | Mean S | Mean S in the second model | σ/τ (S/(m s)) |
| --- | --- | --- | --- | --- | --- | --- | --- | --- |
| 300 | 10¹⁷ | −0.110 | −627 | −591 | −555 | −593 | −507 | 6.26×10¹⁵ |
| 300 | 3×10¹⁷ | −0.082 | −533 | −496 | −460 | −499 | −413 | 1.87×10¹⁶ |
| 300 | 10¹⁸ | −0.050 | −431 | −394 | −358 | −397 | −310 | 6.22×10¹⁶ |
| 300 | 3×10¹⁸ | −0.019 | −342 | −303 | −266 | −307 | −219 | 1.84×10¹⁷ |
| 300 | 10¹⁹ | +0.019 | −254 | −211 | −173 | −218 | −125 | 5.86×10¹⁷ |
| 300 | 3×10¹⁹ | +0.061 | −194 | −147 | −109 | −160 | −54 | 1.59×10¹⁸ |
| 300 | 10²⁰ | +0.119 | −133 | −101 | −87 | −117 | −34 | 4.51×10¹⁸ |
| 300 | 3×10²⁰ | +0.200 | −68 | −61 | −74 | −67 | −51 | 1.25×10¹⁹ |
| 300 | 10²¹ | +0.403 | −26 | −24 | −35 | −27 | −19 | 4.01×10¹⁹ |
| 600 | 10¹⁷ | −0.298 | −774 | −729 | −704 | −747 | −630 | 4.88×10¹⁵ |
| 600 | 3×10¹⁷ | −0.241 | −679 | −634 | −610 | −652 | −535 | 1.46×10¹⁶ |
| 600 | 10¹⁸ | −0.178 | −576 | −531 | −507 | −549 | −432 | 4.87×10¹⁶ |
| 600 | 3×10¹⁸ | −0.121 | −482 | −437 | −414 | −455 | −339 | 1.46×10¹⁷ |
| 600 | 10¹⁹ | −0.056 | −381 | −338 | −316 | −356 | −240 | 4.79×10¹⁷ |
| 600 | 3×10¹⁹ | +0.007 | −292 | −253 | −237 | −271 | −160 | 1.40×10¹⁸ |
| 600 | 10²⁰ | +0.088 | −199 | −172 | −174 | −188 | −102 | 4.38×10¹⁸ |
| 600 | 3×10²⁰ | +0.189 | −119 | −107 | −129 | −118 | −82 | 1.25×10¹⁹ |
| 600 | 10²¹ | +0.399 | −47 | −46 | −61 | −50 | −34 | 3.94×10¹⁹ |
| 900 | 10¹⁷ | −0.514 | −829 | −799 | −801 | −816 | −715 | 4.43×10¹⁵ |
| 900 | 3×10¹⁷ | −0.428 | −734 | −704 | −706 | −721 | −621 | 1.33×10¹⁶ |
| 900 | 10¹⁸ | −0.335 | −630 | −600 | −603 | −618 | −517 | 4.42×10¹⁶ |
| 900 | 3×10¹⁸ | −0.249 | −536 | −506 | −509 | −524 | −424 | 1.33×10¹⁷ |
| 900 | 10¹⁹ | −0.154 | −433 | −404 | −408 | −421 | −323 | 4.40×10¹⁷ |
| 900 | 3×10¹⁹ | −0.065 | −340 | −313 | −320 | −330 | −237 | 1.31×10¹⁸ |
| 900 | 10²⁰ | +0.043 | −240 | −219 | −235 | −234 | −159 | 4.24×10¹⁸ |
| 900 | 3×10²⁰ | +0.167 | −152 | −141 | −166 | −152 | −109 | 1.23×10¹⁹ |
| 900 | 10²¹ | +0.390 | −62 | −63 | −81 | −66 | −43 | 3.77×10¹⁹ |

With four different tenths of the k-points left out of the fit, the mean S at 300 K and 10¹⁹ electrons per cm³ is −217.8, −218.5, −218.6 and −222.6.

### Limits

The error bar on a Seebeck coefficient from the bands alone is its largest change when a tenth of the k-points is left out of the fit. That covers the sampling alone, and not the functional or the model. Spin–orbit coupling is left out of S47, though heavy elements make up much of a band edge in the run that relaxed the cell, so that side's mass is uncertain. No power factor is given for holes. The holes' conductivity mass is over 3 electron masses, so they would go only about an atomic spacing between collisions, and band transport doesn't describe them. No power factor is given for electrons. It would need the static permittivity and the elastic constants of this cell from DFT. The holes are so heavy that they may hop, and the Seebeck coefficient of a band then doesn't apply. The bands are taken as rigid, and as they are at 0 K. Whether the crystal can be doped so far, or survives these temperatures, isn't decided here.
